# Simulated properties of Mg5Sn4O2F14, polymorph F2

The nominal charges in Mg5Sn4O2F14 are Mg +2, Sn +2, O -2 and F -1. A structure search gave the polymorphs and their orderings their names. “The learned potential” is the interatomic potential of that search. Our DFT code, like VASP, is a plane-wave DFT code. These logs supplement a report on the compound, whose other calculations supply the inputs that aren't derived here.

F2-1, one ordering of polymorph F2, as relaxed in r²SCAN+rVV10 with no U, in fractional coordinates:
Pc; a 12.738, b 9.813, c 5.391, α 90.0, β 91.8, γ 90.0
Mg 2a 0.452 0.892 0.009
Mg 2a 0.548 0.392 0.509
Mg 2a 0.501 0.752 0.508
Mg 2a 0.768 0.586 0.758
Mg 2a 0.233 0.916 0.251
Sn 2a 0.220 0.628 0.768
Sn 2a 0.786 0.876 0.240
Sn 2a 0.984 0.868 0.738
Sn 2a 0.016 0.372 0.712
O 2a 0.907 0.006 0.973
O 2a 0.094 0.512 0.942
F 2a 0.504 0.563 0.349
F 2a 0.376 0.181 0.814
F 2a 0.624 0.682 0.703
F 2a 0.495 0.062 0.171
F 2a 0.692 0.561 0.084
F 2a 0.867 0.481 0.986
F 2a 0.137 0.972 0.527
F 2a 0.566 0.791 0.183
F 2a 0.308 0.064 0.426
F 2a 0.435 0.291 0.331
F 2a 0.299 0.466 0.578
F 2a 0.699 0.017 0.012
F 2a 0.166 0.744 0.199
F 2a 0.830 0.763 0.743
Mg has 6 F at 1.91–2.08 Å; Sn has 3 or 4 O/F at 2.09–2.49 Å (uncounted ones from 2.51).
By those neighbours, the Mg polyhedra share corners and edges with one another and form sheets; the Sn polyhedra share corners and edges with one another and form chains. All the bonds between cations and anions together form sheets.

A calculation below may use another cell or other axes, or relax the structure again.

## Charges and bonding of Mg5Sn4O2F14 in polymorph F2

Values are for ordering F2-1 (Pc) alone. It stands for 100% of this polymorph's weight at 300 K, which includes any orderings that have no DFT of their own.

Bader's analysis divides space at the surfaces across which the electron density has no gradient, so that each nucleus has a basin. The basins were found in the density of all electrons, rebuilt from the projector-augmented waves, with the weights of Yu and Trinkle in critic2. The smooth valence density was then added up in them, since a grid can't resolve the cusps at the nuclei.

The cell has 50 atoms, and these vectors in Å, which fix the axes x, y and z and all fractional coordinates: a₁ = (5.3908, -0.0002, 0.0006); a₂ = (0.0000, 9.8134, -0.0005); a₃ = (0.3976, 0.0008, 12.7315). The density is that of r²SCAN+rVV10 in VASP at 600 eV, on a 3×2×2 mesh of k-points, and is tabulated on a grid of 90×180×216 points.

```
       N       E                     dE             d eps       ncg     rms          rms(c)
DAV:   1    -0.490178336822E+03   -0.49018E+03   -0.86921E+00  6552   0.253E+01    0.189E+00
DAV:   2    -0.490274467085E+03   -0.96130E-01   -0.11822E+00  6904   0.861E+00    0.136E+00
DAV:   3    -0.490295941109E+03   -0.21474E-01   -0.26957E-01  7096   0.381E+00    0.769E-01
DAV:   4    -0.490296674394E+03   -0.73328E-03   -0.31268E-02  6880   0.179E+00    0.556E-01
DAV:   5    -0.490294882810E+03    0.17916E-02   -0.22804E-02  7040   0.123E+00    0.123E-01
DAV:   6    -0.490294800691E+03    0.82119E-04   -0.27750E-03  6648   0.531E-01    0.866E-02
DAV:   7    -0.490294503343E+03    0.29735E-03   -0.11762E-03  6600   0.340E-01    0.436E-02
DAV:   8    -0.490294302212E+03    0.20113E-03   -0.24197E-04  5512   0.191E-01    0.175E-02
DAV:   9    -0.490293993158E+03    0.30905E-03   -0.13587E-04  3736   0.991E-02    0.100E-02
DAV:  10    -0.490293992532E+03    0.62632E-06   -0.38578E-05  2896   0.872E-02
   1 F= -.49029399E+03 E0= -.49029399E+03  d E =-.750915E-30
```

This is critic2's table, with the atoms in order of atomic number. Volumes are in bohr³, each of 0.14818 Å³. The last column has the valence electrons in each basin, and the columns cp, ncp and mult, which label the sites, aren't used. Nor are Pop and Lap, the sums of the whole density and its Laplacian, which the cusps spoil.

```
* Integrated atomic properties
# Integrable properties 1 to 4
# Id   cp   ncp   Name  Z   mult     Volume            Pop             Lap          electrons
  1    1    1      O    8   --   8.94772010E+01  9.31297211E+00  4.31167857E-02  7.31635155E+00
  2    2    1      O    8   --   8.94433478E+01  9.31232597E+00  5.42992163E-02  7.31644365E+00
  3    3    2      O    8   --   9.05308732E+01  9.31509172E+00 -1.88619899E-02  7.31528696E+00
  4    4    2      O    8   --   9.05749893E+01  9.32795668E+00 -2.11059938E-02  7.31519834E+00
  5    5    3      F    9   --   9.81044461E+01  9.86312213E+00 -1.36164095E-01  7.86112164E+00
  6    6    4      F    9   --   9.97787802E+01  9.87366649E+00 -2.25530636E-02  7.87094157E+00
  7    7    5      F    9   --   9.97141245E+01  9.88153174E+00 -1.19266849E-02  7.86886120E+00
  8    8    3      F    9   --   9.81138362E+01  9.86987199E+00 -1.56112281E-01  7.86111648E+00
  9    9    4      F    9   --   9.97514979E+01  9.87185321E+00 -2.50724906E-02  7.87093947E+00
  10   10   6      F    9   --   9.67050110E+01  9.90445102E+00 -9.62123740E-02  7.85958690E+00
  11   11   7      F    9   --   9.37689799E+01  9.86646425E+00 -1.70874991E-01  7.86814275E+00
  12   12   7      F    9   --   9.38172621E+01  9.86688244E+00 -1.86993266E-01  7.86816530E+00
  13   13   8      F    9   --   9.70050677E+01  9.88188983E+00  6.24503988E-02  7.87017154E+00
  14   14   8      F    9   --   9.70130190E+01  9.87196858E+00  6.49387251E-02  7.87023014E+00
  15   15   9      F    9   --   9.77592162E+01  9.86513453E+00 -1.03454769E-02  7.87046340E+00
  16   16   9      F    9   --   9.77693384E+01  9.86543485E+00 -7.72786602E-03  7.87046224E+00
  17   17   10     F    9   --   9.36159177E+01  9.86525262E+00  1.50101370E-01  7.86494138E+00
  18   18   10     F    9   --   9.36409785E+01  9.87245592E+00  1.70122387E-01  7.86495241E+00
  19   19   11     F    9   --   9.22322424E+01  9.85546937E+00 -6.26411076E-02  7.86637599E+00
  20   20   11     F    9   --   9.22155436E+01  9.85789268E+00 -6.42836935E-02  7.86641335E+00
  21   21   12     F    9   --   9.20150136E+01  9.90725081E+00 -4.91248698E-02  7.86523440E+00
  22   22   12     F    9   --   9.19784229E+01  9.92914175E+00 -3.20728215E-02  7.86523266E+00
  23   23   5      F    9   --   9.97504079E+01  9.87169072E+00 -1.08548399E-02  7.86887154E+00
  24   24   6      F    9   --   9.66844856E+01  9.91545474E+00 -8.67252984E-02  7.85957358E+00
  25   25   13     F    9   --   9.66973433E+01  9.78804878E+00  5.58942832E-02  7.77074687E+00
  26   26   13     F    9   --   9.66629779E+01  9.78118889E+00  3.61283569E-02  7.77075305E+00
  27   27   14     F    9   --   9.69656439E+01  9.90635938E+00 -1.04372045E-01  7.76947718E+00
  28   28   14     F    9   --   9.69498983E+01  9.93887630E+00 -9.44633300E-02  7.76951398E+00
  29   29   15     F    9   --   9.70816522E+01  9.96601200E+00  4.49593498E-02  7.85139506E+00
  30   30   15     F    9   --   9.70946571E+01  9.92359759E+00  3.17181204E-02  7.85134793E+00
  31   31   16     F    9   --   9.78818789E+01  9.84701858E+00  5.50970616E-03  7.85100181E+00
  32   32   16     F    9   --   9.79840300E+01  9.85408990E+00  1.79853095E-02  7.85106401E+00
  33   33   17     Mg   12  --   3.09110721E+01  1.01200569E+01  1.50146807E-01  2.83792008E-01
  34   34   17     Mg   12  --   3.09103344E+01  1.01228211E+01  1.55464413E-01  2.83793807E-01
  35   35   18     Mg   12  --   3.10653892E+01  1.01496889E+01  1.52385077E-01  2.82399161E-01
  36   36   18     Mg   12  --   3.10675986E+01  1.01345322E+01  1.55450425E-01  2.82384441E-01
  37   37   19     Mg   12  --   3.20740306E+01  1.01382497E+01 -5.09115514E-03  2.74089007E-01
  38   38   19     Mg   12  --   3.20741981E+01  1.01667074E+01  2.26380192E-02  2.74091892E-01
  39   39   20     Mg   12  --   3.26919200E+01  1.01741902E+01  2.51642598E-02  2.75505583E-01
  40   40   20     Mg   12  --   3.27019378E+01  1.02110732E+01  3.16566025E-02  2.75458679E-01
  41   41   21     Mg   12  --   3.22321158E+01  1.01265498E+01  1.66995381E-02  2.77085379E-01
  42   42   21     Mg   12  --   3.22328209E+01  1.01097981E+01  6.77940932E-03  2.77060735E-01
  43   43   22     Sn   50  --   1.47015546E+02  4.71241182E+01 -2.54831234E-02  1.24729491E+01
  44   44   22     Sn   50  --   1.47063515E+02  4.71602564E+01 -2.78730825E-02  1.24729266E+01
  45   45   23     Sn   50  --   1.45318291E+02  4.68090810E+01 -3.94934489E-02  1.24791637E+01
  46   46   23     Sn   50  --   1.45401150E+02  4.67918480E+01 -4.38564919E-02  1.24793224E+01
  47   47   24     Sn   50  --   1.46340625E+02  4.68301162E+01  1.86578726E-02  1.25583181E+01
  48   48   24     Sn   50  --   1.46346851E+02  4.68432923E+01  1.45982746E-02  1.25580745E+01
  49   49   25     Sn   50  --   1.45504118E+02  4.80884169E+01  1.16321502E-02  1.25566707E+01
  50   50   25     Sn   50  --   1.45393450E+02  4.78410486E+01  1.17890230E-02  1.25565351E+01
------------------------------------------------------------------------------------------------
  Sum                            4.54512305E+03  7.92772263E+02 -3.64762456E-11  3.51999999E+02
```

critic2 took 9.3 s, reading the grids included, with 16 threads (Intel(R) Xeon(R) Processor).

The basins hold 352.000 of the cell's 352 valence electrons, and fill 673.52 of its 673.52 Å³. An atom's charge is the valence count that the calculation gives it, less the electrons N in its basin. Its radius is that of a sphere of the basin's volume.

| Site | Atoms | Fractional position | Valence | N | Charge (e) | Volume (Å³) | Radius (Å) |
| --- | --- | --- | --- | --- | --- | --- | --- |
| Mg1 | 2 | 0.992 0.142 0.452 | 2 | 0.284 | +1.716 | 4.58 | 1.03 |
| Mg2 | 2 | 0.491 0.643 0.548 | 2 | 0.282 | +1.718 | 4.60 | 1.03 |
| Mg3 | 2 | 0.492 0.002 0.501 | 2 | 0.274 | +1.726 | 4.75 | 1.04 |
| Mg4 | 2 | 0.242 0.836 0.768 | 2 | 0.276 | +1.724 | 4.85 | 1.05 |
| Mg5 | 2 | 0.749 0.166 0.233 | 2 | 0.277 | +1.723 | 4.78 | 1.04 |
| Sn1 | 2 | 0.232 0.878 0.220 | 14 | 12.473 | +1.527 | 21.79 | 1.73 |
| Sn2 | 2 | 0.760 0.126 0.786 | 14 | 12.479 | +1.521 | 21.54 | 1.73 |
| Sn3 | 2 | 0.262 0.118 0.984 | 14 | 12.558 | +1.442 | 21.69 | 1.73 |
| Sn4 | 2 | 0.288 0.622 0.016 | 14 | 12.557 | +1.443 | 21.55 | 1.73 |
| O1 | 2 | 0.027 0.256 0.907 | 6 | 7.316 | -1.316 | 13.26 | 1.47 |
| O2 | 2 | 0.058 0.763 0.094 | 6 | 7.315 | -1.315 | 13.42 | 1.47 |
| F1 | 2 | 0.651 0.813 0.504 | 7 | 7.861 | -0.861 | 14.54 | 1.51 |
| F2 | 2 | 0.186 0.431 0.376 | 7 | 7.871 | -0.871 | 14.78 | 1.52 |
| F3 | 2 | 0.297 0.932 0.624 | 7 | 7.869 | -0.869 | 14.78 | 1.52 |
| F4 | 2 | 0.829 0.312 0.495 | 7 | 7.860 | -0.860 | 14.33 | 1.51 |
| F5 | 2 | 0.916 0.811 0.692 | 7 | 7.868 | -0.868 | 13.90 | 1.49 |
| F6 | 2 | 0.014 0.731 0.867 | 7 | 7.870 | -0.870 | 14.38 | 1.51 |
| F7 | 2 | 0.473 0.222 0.137 | 7 | 7.870 | -0.870 | 14.49 | 1.51 |
| F8 | 2 | 0.817 0.041 0.566 | 7 | 7.865 | -0.865 | 13.87 | 1.49 |
| F9 | 2 | 0.574 0.314 0.308 | 7 | 7.866 | -0.866 | 13.67 | 1.48 |
| F10 | 2 | 0.669 0.541 0.435 | 7 | 7.865 | -0.865 | 13.63 | 1.48 |
| F11 | 2 | 0.422 0.716 0.299 | 7 | 7.771 | -0.771 | 14.33 | 1.51 |
| F12 | 2 | 0.988 0.267 0.699 | 7 | 7.769 | -0.769 | 14.37 | 1.51 |
| F13 | 2 | 0.801 0.994 0.166 | 7 | 7.851 | -0.851 | 14.39 | 1.51 |
| F14 | 2 | 0.257 0.013 0.830 | 7 | 7.851 | -0.851 | 14.51 | 1.51 |

For an error bar the charges were found again in r²SCAN with lighter settings: 500 eV, a 2×1×1 mesh, a grid of 80×144×180 points and no rVV10.

```
* Integrated atomic properties
# Integrable properties 1 to 4
# Id   cp   ncp   Name  Z   mult     Volume            Pop             Lap          electrons
  1    1    1      O    8   --   8.95837642E+01  9.39335955E+00 -2.78604521E-02  7.31980452E+00
  2    2    1      O    8   --   8.95499505E+01  9.37792645E+00 -1.14124100E-01  7.31986671E+00
  3    3    2      O    8   --   9.06667388E+01  9.33407276E+00 -1.07648724E-01  7.31865047E+00
  4    4    2      O    8   --   9.07109336E+01  9.31306028E+00 -7.24133664E-02  7.31856902E+00
  5    5    3      F    9   --   9.79364620E+01  9.95564022E+00 -1.15889729E-01  7.86020957E+00
  6    6    4      F    9   --   9.97781652E+01  1.00172484E+01 -3.25610228E-02  7.87070180E+00
  7    7    5      F    9   --   9.95947556E+01  9.88527008E+00 -7.40253894E-03  7.86829726E+00
  8    8    3      F    9   --   9.79371128E+01  9.97622914E+00 -1.02663735E-01  7.86018477E+00
  9    9    4      F    9   --   9.97620148E+01  1.00228755E+01 -3.03752656E-02  7.87076228E+00
  10   10   6      F    9   --   9.65164069E+01  9.92717427E+00  7.80157634E-02  7.85843701E+00
  11   11   7      F    9   --   9.37562328E+01  9.87191651E+00 -4.05233798E-04  7.86785243E+00
  12   12   7      F    9   --   9.38058823E+01  9.85816255E+00  7.05432950E-03  7.86788214E+00
  13   13   8      F    9   --   9.68799693E+01  9.94225727E+00  1.08934574E-01  7.86891974E+00
  14   14   8      F    9   --   9.68878254E+01  1.00393120E+01  9.57731537E-02  7.86898129E+00
  15   15   9      F    9   --   9.75908058E+01  9.96879462E+00 -9.27454274E-01  7.86941992E+00
  16   16   9      F    9   --   9.76145218E+01  9.97090050E+00 -6.79261305E-01  7.86947910E+00
  17   17   10     F    9   --   9.33665032E+01  9.90833210E+00  9.04490358E-02  7.86271071E+00
  18   18   10     F    9   --   9.34000106E+01  9.89180103E+00  8.45866644E-02  7.86278275E+00
  19   19   11     F    9   --   9.21409287E+01  9.88144011E+00  8.70344706E-01  7.86588365E+00
  20   20   11     F    9   --   9.21364825E+01  9.90064119E+00  1.19487950E+00  7.86599994E+00
  21   21   12     F    9   --   9.17149651E+01  9.84900476E+00  6.96882686E-02  7.86302665E+00
  22   22   12     F    9   --   9.16807812E+01  9.83984754E+00  5.31736739E-02  7.86301416E+00
  23   23   5      F    9   --   9.96330293E+01  9.90423701E+00 -3.45847281E-02  7.86830349E+00
  24   24   6      F    9   --   9.64926191E+01  9.91229923E+00  9.06119201E-02  7.85839824E+00
  25   25   13     F    9   --   9.67560379E+01  9.81796783E+00  4.99361477E-02  7.77250142E+00
  26   26   13     F    9   --   9.67223575E+01  9.85764444E+00  7.69740515E-02  7.77250008E+00
  27   27   14     F    9   --   9.70207134E+01  9.75491882E+00  1.03804341E-02  7.77152133E+00
  28   28   14     F    9   --   9.70063495E+01  9.75210135E+00 -3.43931186E-02  7.77155489E+00
  29   29   15     F    9   --   9.70364815E+01  1.00607428E+01 -1.21234220E-01  7.85040928E+00
  30   30   15     F    9   --   9.70578369E+01  1.01058976E+01 -3.59568906E-02  7.85040552E+00
  31   31   16     F    9   --   9.78642475E+01  9.80279077E+00  2.05735697E-01  7.84993601E+00
  32   32   16     F    9   --   9.79625040E+01  9.79196095E+00  7.04053934E-02  7.84997727E+00
  33   33   17     Mg   12  --   3.11528061E+01  9.99495882E+00 -3.14952143E-02  2.84856669E-01
  34   34   17     Mg   12  --   3.11512013E+01  1.00182854E+01 -6.94175573E-02  2.84850351E-01
  35   35   18     Mg   12  --   3.12969066E+01  9.98740322E+00  1.16758281E-01  2.83455241E-01
  36   36   18     Mg   12  --   3.12969817E+01  9.98739461E+00  1.12981840E-01  2.83410351E-01
  37   37   19     Mg   12  --   3.24143134E+01  1.01012268E+01 -8.44967722E-02  2.75823274E-01
  38   38   19     Mg   12  --   3.24153315E+01  1.01519864E+01 -1.31665179E-01  2.75837198E-01
  39   39   20     Mg   12  --   3.28162784E+01  1.00772704E+01 -7.78495876E-02  2.76111146E-01
  40   40   20     Mg   12  --   3.28252717E+01  1.01320880E+01 -3.31383545E-02  2.76071881E-01
  41   41   21     Mg   12  --   3.23947175E+01  1.11679331E+01 -1.33059655E-01  2.78052902E-01
  42   42   21     Mg   12  --   3.23943761E+01  1.08292105E+01 -1.42392323E-01  2.78026160E-01
  43   43   22     Sn   50  --   1.47068629E+02  4.60871566E+01 -5.04384482E-02  1.24725569E+01
  44   44   22     Sn   50  --   1.47112188E+02  4.62199394E+01 -4.10469129E-02  1.24725142E+01
  45   45   23     Sn   50  --   1.45299257E+02  4.68190528E+01  1.06896718E-01  1.24784192E+01
  46   46   23     Sn   50  --   1.45376214E+02  4.68831572E+01  7.24076223E-02  1.24784929E+01
  47   47   24     Sn   50  --   1.46315070E+02  8.45675465E+01 -2.19456910E-01  1.25567338E+01
  48   48   24     Sn   50  --   1.46315277E+02  7.08100389E+01 -1.95785238E-01  1.25564158E+01
  49   49   25     Sn   50  --   1.45508544E+02  4.70900629E+01  1.66544543E-02  1.25557629E+01
  50   50   25     Sn   50  --   1.45406295E+02  4.69992651E+01  7.18286317E-02  1.25556564E+01
------------------------------------------------------------------------------------------------
  Sum                            4.54512305E+03  8.52809804E+02 -5.01817615E-11  3.51999991E+02
```

critic2 took 7.3 s, reading the grids included, with 16 threads (AMD EPYC).

Then they were found with those settings in the hybrid HSE06.

```
       N       E                     dE             d eps       ncg     rms          rms(c)
DAV:   1    -0.316248032760E+03   -0.31625E+03   -0.82808E+00  1208   0.115E+01    0.112E+00
DAV:   2    -0.316354302485E+03   -0.10627E+00   -0.62151E-01  1448   0.674E+00    0.106E+00
DAV:   3    -0.316366296803E+03   -0.11994E-01   -0.31300E-02  1312   0.995E-01    0.841E-01
DAV:   4    -0.316370921327E+03   -0.46245E-02   -0.31442E-03   632   0.603E-01    0.636E-01
DAV:   5    -0.316373411172E+03   -0.24898E-02   -0.15037E-03   512   0.499E-01    0.481E-01
DAV:   6    -0.316374876295E+03   -0.14651E-02   -0.26065E-03   592   0.528E-01    0.361E-01
DAV:   7    -0.316375779098E+03   -0.90280E-03   -0.14911E-03   504   0.460E-01    0.272E-01
DAV:   8    -0.316376290386E+03   -0.51129E-03   -0.75220E-04   456   0.459E-01    0.203E-01
DAV:   9    -0.316376603195E+03   -0.31281E-03   -0.74289E-04   408   0.456E-01    0.154E-01
DAV:  10    -0.316376814968E+03   -0.21177E-03   -0.69818E-04   408   0.433E-01    0.114E-01
DAV:  11    -0.316376966670E+03   -0.15170E-03   -0.66962E-04   408   0.445E-01    0.873E-02
DAV:  12    -0.316377081570E+03   -0.11490E-03   -0.59331E-04   408   0.404E-01    0.647E-02
DAV:  13    -0.316377172924E+03   -0.91354E-04   -0.55984E-04   408   0.397E-01    0.507E-02
DAV:  14    -0.316377245019E+03   -0.72095E-04   -0.47427E-04   408   0.376E-01
   1 F= -.31637725E+03 E0= -.31637725E+03  d E =-.437187E-17
```

```
* Integrated atomic properties
# Integrable properties 1 to 4
# Id   cp   ncp   Name  Z   mult     Volume            Pop             Lap          electrons
  1    1    1      O    8   --   9.00312711E+01  9.40943089E+00 -1.28050273E-01  7.33581569E+00
  2    2    1      O    8   --   8.99976178E+01  9.39400459E+00 -1.52253648E-01  7.33588109E+00
  3    3    2      O    8   --   9.10850752E+01  9.34901576E+00 -6.51656673E-02  7.33350094E+00
  4    4    2      O    8   --   9.11295975E+01  9.32803323E+00 -5.97706355E-02  7.33343393E+00
  5    5    3      F    9   --   9.78369496E+01  9.95395769E+00 -1.15535754E-01  7.85832373E+00
  6    6    4      F    9   --   9.97984306E+01  1.00170066E+01 -2.74226248E-02  7.87039278E+00
  7    7    5      F    9   --   9.96001458E+01  9.88499987E+00 -2.57294548E-02  7.86791065E+00
  8    8    3      F    9   --   9.78365085E+01  9.97451313E+00 -1.02294371E-01  7.85827929E+00
  9    9    4      F    9   --   9.97778990E+01  1.00226066E+01 -2.77863826E-02  7.87041757E+00
  10   10   6      F    9   --   9.63931783E+01  9.92535359E+00  8.71353243E-02  7.85637186E+00
  11   11   7      F    9   --   9.37406206E+01  9.87088258E+00 -4.46463124E-03  7.86684413E+00
  12   12   7      F    9   --   9.37933000E+01  9.85714048E+00  6.03168161E-04  7.86688391E+00
  13   13   8      F    9   --   9.69788623E+01  9.94890402E+00  1.15230878E-01  7.87575754E+00
  14   14   8      F    9   --   9.69868717E+01  1.00459045E+01  1.03387877E-01  7.87580119E+00
  15   15   9      F    9   --   9.77020290E+01  9.97502531E+00 -9.73837344E-01  7.87587884E+00
  16   16   9      F    9   --   9.77215819E+01  9.97710793E+00 -7.14152379E-01  7.87591243E+00
  17   17   10     F    9   --   9.33526155E+01  9.90829612E+00  9.91527488E-02  7.86252752E+00
  18   18   10     F    9   --   9.33839702E+01  9.89173985E+00  9.01186491E-02  7.86257910E+00
  19   19   11     F    9   --   9.21250763E+01  9.88059470E+00  8.85430740E-01  7.86502422E+00
  20   20   11     F    9   --   9.21201904E+01  9.89977361E+00  1.22922372E+00  7.86512068E+00
  21   21   12     F    9   --   9.17010354E+01  9.84923612E+00  7.38403032E-02  7.86308636E+00
  22   22   12     F    9   --   9.16675210E+01  9.84011446E+00  5.62307112E-02  7.86309684E+00
  23   23   5      F    9   --   9.96404987E+01  9.90397204E+00 -3.40921874E-02  7.86793899E+00
  24   24   6      F    9   --   9.63701679E+01  9.91050365E+00  9.95685538E-02  7.85634857E+00
  25   25   13     F    9   --   9.70655010E+01  9.82819877E+00  5.50337848E-02  7.78259441E+00
  26   26   13     F    9   --   9.70329731E+01  9.86785425E+00  8.17097592E-02  7.78257869E+00
  27   27   14     F    9   --   9.73323526E+01  9.76520519E+00  6.61171114E-03  7.78164263E+00
  28   28   14     F    9   --   9.73193306E+01  9.76239690E+00 -3.09248300E-02  7.78167830E+00
  29   29   15     F    9   --   9.72287258E+01  1.00691783E+01 -1.16865743E-01  7.85899161E+00
  30   30   15     F    9   --   9.72495120E+01  1.01143036E+01 -3.16692330E-02  7.85897335E+00
  31   31   16     F    9   --   9.80748882E+01  9.81152061E+00  1.86529034E-01  7.85873982E+00
  32   32   16     F    9   --   9.81738250E+01  9.80069199E+00  5.90762226E-02  7.85877559E+00
  33   33   17     Mg   12  --   3.12238907E+01  9.99823465E+00 -3.67514981E-02  2.87606940E-01
  34   34   17     Mg   12  --   3.12221089E+01  1.00215517E+01 -7.36956607E-02  2.87595074E-01
  35   35   18     Mg   12  --   3.13692999E+01  9.99057493E+00  1.12459852E-01  2.86113943E-01
  36   36   18     Mg   12  --   3.13695301E+01  9.99057725E+00  1.08560572E-01  2.86076214E-01
  37   37   19     Mg   12  --   3.24834120E+01  1.01043346E+01 -8.49368698E-02  2.78398642E-01
  38   38   19     Mg   12  --   3.24842648E+01  1.01550856E+01 -1.33086590E-01  2.78411216E-01
  39   39   20     Mg   12  --   3.28723897E+01  1.00803196E+01 -8.05565469E-02  2.78791079E-01
  40   40   20     Mg   12  --   3.28820987E+01  1.01351331E+01 -3.82715393E-02  2.78749038E-01
  41   41   21     Mg   12  --   3.24544638E+01  1.11711679E+01 -1.35158631E-01  2.80898212E-01
  42   42   21     Mg   12  --   3.24545370E+01  1.08324420E+01 -1.44242079E-01  2.80870473E-01
  43   43   22     Sn   50  --   1.46389783E+02  4.60613290E+01 -5.43495757E-02  1.24474837E+01
  44   44   22     Sn   50  --   1.46432651E+02  4.61941022E+01 -3.87987330E-02  1.24474689E+01
  45   45   23     Sn   50  --   1.44613304E+02  4.67924243E+01  9.68232625E-02  1.24526233E+01
  46   46   23     Sn   50  --   1.44688290E+02  4.68565386E+01  7.40626251E-02  1.24527354E+01
  47   47   24     Sn   50  --   1.45878501E+02  8.45461713E+01 -2.07361777E-01  1.25371378E+01
  48   48   24     Sn   50  --   1.45881972E+02  7.07891846E+01 -1.80663795E-01  1.25368802E+01
  49   49   25     Sn   50  --   1.45143787E+02  4.70710552E+01  8.54244925E-02  1.25376183E+01
  50   50   25     Sn   50  --   1.45030641E+02  4.69801770E+01  1.11674466E-01  1.25374300E+01
------------------------------------------------------------------------------------------------
  Sum                            4.54512305E+03  8.52807870E+02 -3.43720608E-11  3.51999991E+02
```

The error bar is the root of the sum of the squares of the two changes in each element's mean. It covers the settings and the choice between these two functionals, and not the choice of how to divide space.

| Element | First run (e) | Lighter settings (e) | HSE06 (e) | ± |
| --- | --- | --- | --- | --- |
| Mg | +1.721 | +1.720 | +1.718 | 0.003 |
| Sn | +1.483 | +1.484 | +1.506 | 0.022 |
| O | -1.316 | -1.319 | -1.335 | 0.016 |
| F | -0.851 | -0.850 | -0.853 | 0.003 |

Hirshfeld's rule divides space otherwise. It shares the density at each point among the atoms in proportion to their free, neutral densities, and usually gives smaller charges. Here it was applied to the smooth valence density of the first run.

```
* Integrated atomic properties
# Integrable properties 1 to 4
# Id   cp   ncp   Name  Z   mult     Volume            Pop             Lap          electrons
  1    1    1      O    8   --   5.36700881E+01  8.34317543E+00 -2.57973312E+00  6.34075144E+00
  2    2    1      O    8   --   5.36540035E+01  8.34231567E+00 -2.58041013E+00  6.34063024E+00
  3    3    2      O    8   --   5.42502158E+01  8.35029529E+00 -2.55133415E+00  6.34436842E+00
  4    4    2      O    8   --   5.42683988E+01  8.36334858E+00 -2.55129124E+00  6.34446285E+00
  5    5    3      F    9   --   5.88892881E+01  9.18267117E+00 -2.60195439E+00  7.16732697E+00
  6    6    4      F    9   --   5.97865846E+01  9.20436747E+00 -2.57210197E+00  7.19119627E+00
  7    7    5      F    9   --   5.96957880E+01  9.21562279E+00 -2.56363699E+00  7.19219012E+00
  8    8    3      F    9   --   5.88921648E+01  9.18939546E+00 -2.60252092E+00  7.16729075E+00
  9    9    4      F    9   --   5.97760677E+01  9.20253741E+00 -2.57205352E+00  7.19117505E+00
  10   10   6      F    9   --   5.82559007E+01  9.22369513E+00 -2.60591722E+00  7.16497280E+00
  11   11   7      F    9   --   5.66007510E+01  9.18416524E+00 -2.61000788E+00  7.17046573E+00
  12   12   7      F    9   --   5.66182120E+01  9.18459807E+00 -2.60984628E+00  7.17051223E+00
  13   13   8      F    9   --   5.90376453E+01  9.24004999E+00 -2.50831132E+00  7.22090702E+00
  14   14   8      F    9   --   5.90455556E+01  9.23021203E+00 -2.50711698E+00  7.22103658E+00
  15   15   9      F    9   --   5.93039057E+01  9.22180452E+00 -2.50688842E+00  7.21894602E+00
  16   16   9      F    9   --   5.93085884E+01  9.22215406E+00 -2.50659853E+00  7.21898350E+00
  17   17   10     F    9   --   5.73767952E+01  9.18226311E+00 -2.62409378E+00  7.16953143E+00
  18   18   10     F    9   --   5.73883227E+01  9.18949848E+00 -2.62441055E+00  7.16957480E+00
  19   19   11     F    9   --   5.61801612E+01  9.17309450E+00 -2.61529972E+00  7.16847878E+00
  20   20   11     F    9   --   5.61733903E+01  9.17551254E+00 -2.61560684E+00  7.16851989E+00
  21   21   12     F    9   --   5.66728817E+01  9.22360675E+00 -2.63685059E+00  7.16924991E+00
  22   22   12     F    9   --   5.66533583E+01  9.24543523E+00 -2.63875847E+00  7.16918946E+00
  23   23   5      F    9   --   5.97089461E+01  9.20580650E+00 -2.56291374E+00  7.19223150E+00
  24   24   6      F    9   --   5.82484841E+01  9.23471913E+00 -2.60658613E+00  7.16497584E+00
  25   25   13     F    9   --   6.44185966E+01  9.23349108E+00 -2.22813859E+00  7.21294792E+00
  26   26   13     F    9   --   6.44037298E+01  9.22660938E+00 -2.22783244E+00  7.21293397E+00
  27   27   14     F    9   --   6.44669312E+01  9.35200709E+00 -2.23536981E+00  7.21182487E+00
  28   28   14     F    9   --   6.44616048E+01  9.38457157E+00 -2.23667911E+00  7.21191179E+00
  29   29   15     F    9   --   6.04981817E+01  9.34472557E+00 -2.43451947E+00  7.22168487E+00
  30   30   15     F    9   --   6.05038012E+01  9.30230752E+00 -2.43230158E+00  7.22163306E+00
  31   31   16     F    9   --   6.08855914E+01  9.22851386E+00 -2.41123262E+00  7.22430304E+00
  32   32   16     F    9   --   6.09250861E+01  9.23565587E+00 -2.41089899E+00  7.22443491E+00
  33   33   17     Mg   12  --   1.04880956E+02  1.14922988E+01  5.22197831E+00  1.68433000E+00
  34   34   17     Mg   12  --   1.04890314E+02  1.14950769E+01  5.22175007E+00  1.68434488E+00
  35   35   18     Mg   12  --   1.05402394E+02  1.15219823E+01  5.22188627E+00  1.68257148E+00
  36   36   18     Mg   12  --   1.05382234E+02  1.15068051E+01  5.22249237E+00  1.68253764E+00
  37   37   19     Mg   12  --   1.14260255E+02  1.14951182E+01  5.15834617E+00  1.65693921E+00
  38   38   19     Mg   12  --   1.14296497E+02  1.15235473E+01  5.15765220E+00  1.65690918E+00
  39   39   20     Mg   12  --   1.16753916E+02  1.15536514E+01  5.04601993E+00  1.68541815E+00
  40   40   20     Mg   12  --   1.16812621E+02  1.15903806E+01  5.04563179E+00  1.68519926E+00
  41   41   21     Mg   12  --   1.15731996E+02  1.15122007E+01  5.08494835E+00  1.69389338E+00
  42   42   21     Mg   12  --   1.15757320E+02  1.14954234E+01  5.08388461E+00  1.69383649E+00
  43   43   22     Sn   50  --   1.97757986E+02  4.81685466E+01  3.94298252E+00  1.35195273E+01
  44   44   22     Sn   50  --   1.97806213E+02  4.82047533E+01  3.94224387E+00  1.35195790E+01
  45   45   23     Sn   50  --   1.96237913E+02  4.78526439E+01  3.92931183E+00  1.35249261E+01
  46   46   23     Sn   50  --   1.96324500E+02  4.78354755E+01  3.92854751E+00  1.35251659E+01
  47   47   24     Sn   50  --   1.91136573E+02  4.78469209E+01  3.32682319E+00  1.35784460E+01
  48   48   24     Sn   50  --   1.91182571E+02  4.78602915E+01  3.32816913E+00  1.35783973E+01
  49   49   25     Sn   50  --   1.90294332E+02  4.91130579E+01  3.35323865E+00  1.35846515E+01
  50   50   25     Sn   50  --   1.90195438E+02  4.88658620E+01  3.35530870E+00  1.35846844E+01
------------------------------------------------------------------------------------------------
  Sum                            4.54512305E+03  7.92772263E+02 -7.67732544E-11  3.51999999E+02
```

critic2 took 23.3 s, reading the grids included, with 16 threads (Intel(R) Xeon(R) Processor).

| Element | Valence | Mean N | Hirshfeld charge (e) | Bader charge (e) |
| --- | --- | --- | --- | --- |
| Mg | 2 | 1.681 | +0.319 | +1.721 |
| Sn | 14 | 13.552 | +0.448 | +1.483 |
| O | 6 | 6.343 | -0.343 | -1.316 |
| F | 7 | 7.193 | -0.193 | -0.851 |

The nominal charges are oxidation states that were assumed with the composition, and not calculated, so they need not be this structure's. Against them the mean Bader charges are Mg +1.72 for +2 (86%), Sn +1.48 for +2 (74%), O -1.32 for -2 (66%) and F -0.85 for -1 (85%).

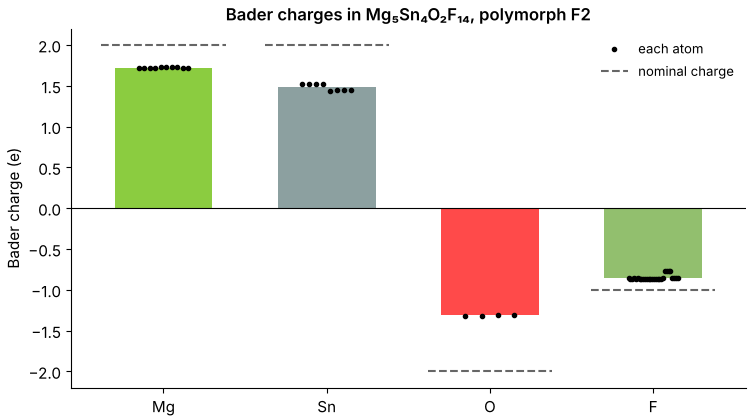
The Bader charge of each atom (dots) and each element's mean (bars), with the assumed nominal charges (dashed).

Neighbours are pairs with no third atom in the sphere that they span, and within 1.2 times either atom's nearest distance, with each distance scaled by the two covalent radii. A contact with under a fifth of the density of the densest one between the same elements is left out, as is one whose line dips twice. Along each pair's straight line the density of all electrons was interpolated, and its least value found. That lies close to the bond critical point of an unbent bond. It is low where closed shells touch, and higher where electrons are shared. Its place divides the distance into two radii.

| Pair | Distance (Å) | In the cell | Least density (e/Å³) | First radius (Å) | Second radius (Å) |
| --- | --- | --- | --- | --- | --- |
| Sn4–O2 | 2.086 | 2 | 0.638 | 1.06 | 1.02 |
| Sn3–O1 | 2.112 | 2 | 0.603 | 1.08 | 1.03 |
| Sn3–O1 | 2.121 | 1 | 0.589 | 1.08 | 1.04 |
| Sn4–O2 | 2.121 | 1 | 0.590 | 1.08 | 1.04 |
| Sn3–O1 | 2.122 | 1 | 0.589 | 1.08 | 1.04 |
| Sn4–O2 | 2.122 | 1 | 0.589 | 1.08 | 1.04 |
| Sn1–O2 | 2.196 | 2 | 0.502 | 1.12 | 1.08 |
| Sn2–O1 | 2.274 | 2 | 0.426 | 1.16 | 1.11 |
| Sn2–O1 | 2.487 | 1 | 0.271 | 1.27 | 1.22 |
| Sn2–O1 | 2.489 | 1 | 0.270 | 1.27 | 1.22 |
| Sn1–F11 | 2.136 | 1 | 0.494 | 1.11 | 1.03 |
| Sn1–F11 | 2.137 | 1 | 0.494 | 1.09 | 1.05 |
| Sn2–F12 | 2.142 | 1 | 0.489 | 1.11 | 1.03 |
| Sn2–F12 | 2.143 | 3 | 0.488 | 1.11 | 1.03 |
| Sn1–F11 | 2.157 | 2 | 0.473 | 1.12 | 1.04 |
| Sn3–F14 | 2.212 | 2 | 0.410 | 1.13 | 1.08 |
| Sn4–F13 | 2.227 | 1 | 0.395 | 1.16 | 1.07 |
| Sn4–F13 | 2.228 | 1 | 0.395 | 1.16 | 1.07 |
| Mg5–F13 | 1.911 | 2 | 0.354 | 0.86 | 1.05 |
| Mg4–F14 | 1.916 | 2 | 0.351 | 0.86 | 1.05 |
| Mg1–F9 | 1.926 | 2 | 0.340 | 0.85 | 1.08 |
| Mg2–F5 | 1.929 | 2 | 0.338 | 0.85 | 1.08 |
| Mg4–F5 | 1.954 | 2 | 0.314 | 0.86 | 1.09 |
| Mg1–F4 | 1.956 | 2 | 0.312 | 0.86 | 1.10 |
| Mg2–F1 | 1.958 | 2 | 0.311 | 0.86 | 1.10 |
| Mg5–F9 | 1.961 | 2 | 0.307 | 0.86 | 1.10 |
| Mg1–F8 | 1.969 | 2 | 0.306 | 0.87 | 1.10 |
| Mg2–F10 | 1.970 | 2 | 0.304 | 0.87 | 1.10 |
| Mg1–F4 | 1.973 | 2 | 0.299 | 0.87 | 1.10 |
| Mg3–F3 | 1.978 | 2 | 0.296 | 0.87 | 1.11 |
| Mg2–F1 | 1.984 | 2 | 0.290 | 0.87 | 1.11 |
| Mg3–F2 | 1.990 | 2 | 0.286 | 0.88 | 1.11 |
| Mg3–F8 | 1.996 | 2 | 0.283 | 0.88 | 1.12 |
| Mg3–F10 | 2.000 | 2 | 0.280 | 0.88 | 1.12 |
| Mg4–F6 | 2.010 | 2 | 0.273 | 0.88 | 1.13 |
| Mg5–F7 | 2.013 | 2 | 0.269 | 0.89 | 1.13 |
| Mg5–F7 | 2.028 | 2 | 0.257 | 0.89 | 1.14 |
| Mg3–F4 | 2.031 | 2 | 0.253 | 0.89 | 1.14 |
| Mg5–F9 | 2.033 | 2 | 0.253 | 0.89 | 1.14 |
| Mg2–F8 | 2.035 | 2 | 0.253 | 0.90 | 1.14 |
| Mg1–F10 | 2.037 | 1 | 0.251 | 0.90 | 1.14 |
| Mg1–F10 | 2.038 | 1 | 0.250 | 0.90 | 1.14 |
| Mg3–F1 | 2.040 | 2 | 0.246 | 0.90 | 1.14 |
| Mg4–F5 | 2.045 | 2 | 0.244 | 0.90 | 1.15 |
| Mg1–F2 | 2.058 | 2 | 0.240 | 0.91 | 1.15 |
| Mg2–F3 | 2.067 | 2 | 0.234 | 0.91 | 1.16 |
| Mg4–F6 | 2.068 | 1 | 0.231 | 0.91 | 1.16 |
| Mg4–F6 | 2.069 | 1 | 0.230 | 0.91 | 1.16 |
| Mg4–F3 | 2.076 | 1 | 0.222 | 0.91 | 1.16 |
| Mg4–F3 | 2.077 | 1 | 0.221 | 0.91 | 1.16 |
| Mg5–F2 | 2.078 | 2 | 0.221 | 0.91 | 1.16 |

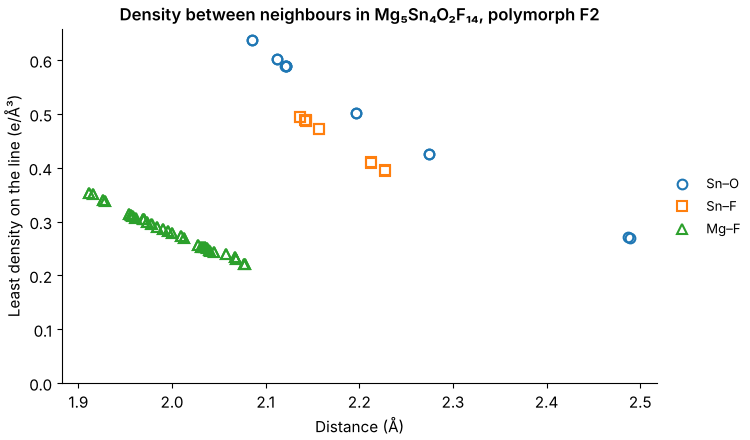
The least electron density on the straight line between each pair of neighbours, against their distance.

This is the density in e/Å³ along the densest contact of each pair of elements, against the share of the way from the first atom to the second.

| Share | Sn–O, 2.09 Å | Sn–F, 2.14 Å | Mg–F, 1.91 Å |
| --- | --- | --- | --- |
| 0.15 | 31.7 | 30.3 | 20 |
| 0.20 | 20.6 | 19.4 | 8.86 |
| 0.25 | 10.8 | 9.91 | 3.72 |
| 0.30 | 5.03 | 4.5 | 1.58 |
| 0.35 | 2.34 | 2.06 | 0.724 |
| 0.40 | 1.21 | 1.04 | 0.418 |
| 0.45 | 0.766 | 0.629 | 0.354 |
| 0.50 | 0.64 | 0.5 | 0.42 |
| 0.55 | 0.684 | 0.526 | 0.598 |
| 0.60 | 0.866 | 0.689 | 0.927 |
| 0.65 | 1.23 | 1.05 | 1.5 |
| 0.70 | 1.84 | 1.74 | 2.44 |
| 0.75 | 2.82 | 2.98 | 4.03 |
| 0.80 | 4.28 | 5.17 | 6.54 |
| 0.85 | 6.16 | 8.55 | 9.98 |

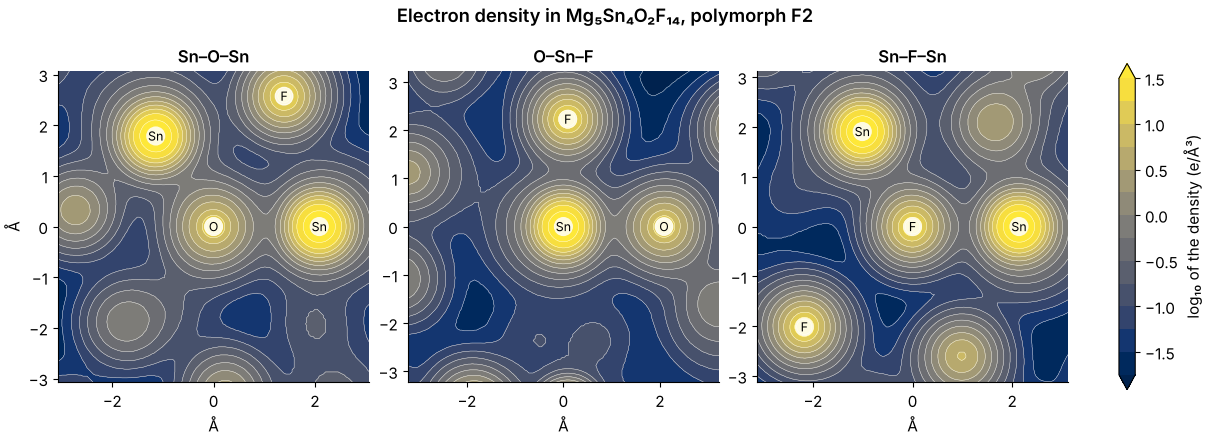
The density of all electrons in planes through Sn–O–Sn, O–Sn–F and Sn–F–Sn, with contours a quarter of a decade apart. Atoms within 0.35 Å of a plane are labelled.

The electron localisation function, ELF, is near 1 where electrons pair, 0.5 in a uniform gas, and near 0 between closed shells. It was found from the smooth valence orbitals on a grid of 32×60×80 points, so it is only qualitative near a nucleus, and means nothing inside the cores. These are its values along the same lines.

| Share | Sn–O | Sn–F | Mg–F |
| --- | --- | --- | --- |
| 0.25 | 0.04 | 0.04 | 0.05 |
| 0.30 | 0.10 | 0.11 | 0.13 |
| 0.35 | 0.19 | 0.19 | 0.27 |
| 0.40 | 0.23 | 0.22 | 0.42 |
| 0.45 | 0.24 | 0.19 | 0.55 |
| 0.50 | 0.27 | 0.17 | 0.65 |
| 0.55 | 0.40 | 0.25 | 0.73 |
| 0.60 | 0.62 | 0.47 | 0.80 |
| 0.65 | 0.78 | 0.70 | 0.83 |
| 0.70 | 0.83 | 0.80 | 0.84 |
| 0.75 | 0.83 | 0.82 | 0.83 |

| Pair | Mean ELF where the density is least |
| --- | --- |
| Sn–O | 0.24 |
| Sn–F | 0.16 |
| Mg–F | 0.49 |

Only the outer shell of Mg counts in this ELF, which raises it beside that element even where a bond is ionic. A high value there doesn't show covalent bonding.

Its maxima above 0.6 that lie over 0.45 Å from every nucleus mark bonding pairs, lone pairs, or the closed outer shell of an anion or a cation. One this close to a heavy atom can lie inside its core. In a void with almost no density the function is unreliable. Those over 0.5 Å beyond the nearest atom's covalent radius aren't listed. This is the highest beside each site.

| Nearest site | ELF | Fractional position | Distance (Å) | Next nearest | Its distance (Å) |
| --- | --- | --- | --- | --- | --- |
| O2 | 0.86 | 0.969 0.733 0.112 | 0.60 | Sn1 | 2.13 |
| O1 | 0.86 | 0.969 0.233 0.875 | 0.56 | Sn2 | 1.93 |
| F12 | 0.86 | 0.031 0.250 0.662 | 0.54 | Sn2 | 2.37 |
| F11 | 0.85 | 0.938 0.767 0.338 | 0.53 | Sn1 | 2.36 |
| F14 | 0.85 | 0.750 0.450 0.800 | 0.54 | Mg4 | 2.15 |
| F10 | 0.85 | 0.156 0.933 0.400 | 0.52 | Mg2 | 2.18 |
| F8 | 0.85 | 0.344 0.433 0.600 | 0.53 | Mg1 | 2.15 |
| F1 | 0.85 | 0.656 0.800 0.462 | 0.54 | Mg2 | 2.07 |
| F4 | 0.85 | 0.312 0.200 0.538 | 0.55 | Mg1 | 2.12 |
| F9 | 0.85 | 0.562 0.333 0.350 | 0.57 | Mg1 | 1.37 |
| F5 | 0.85 | 0.906 0.833 0.650 | 0.58 | Mg2 | 1.39 |
| F13 | 0.85 | 0.250 0.550 0.188 | 0.57 | Mg5 | 2.19 |
| F2 | 0.85 | 0.219 0.483 0.362 | 0.57 | Mg3 | 2.12 |
| F6 | 0.84 | 0.031 0.700 0.900 | 0.54 | Sn4 | 2.19 |
| F3 | 0.84 | 0.281 0.983 0.638 | 0.54 | Mg3 | 2.05 |
| F7 | 0.84 | 0.906 0.250 0.162 | 0.55 | Mg5 | 1.47 |
| Sn1 | 0.84 | 0.344 0.017 0.238 | 1.51 | F9 | 2.37 |
| Sn2 | 0.80 | 0.219 0.517 0.800 | 1.42 | F5 | 2.41 |
| Sn4 | 0.77 | 0.250 0.483 0.975 | 1.47 | F13 | 2.47 |
| Sn3 | 0.77 | 0.281 0.983 0.038 | 1.49 | Sn1 | 2.55 |

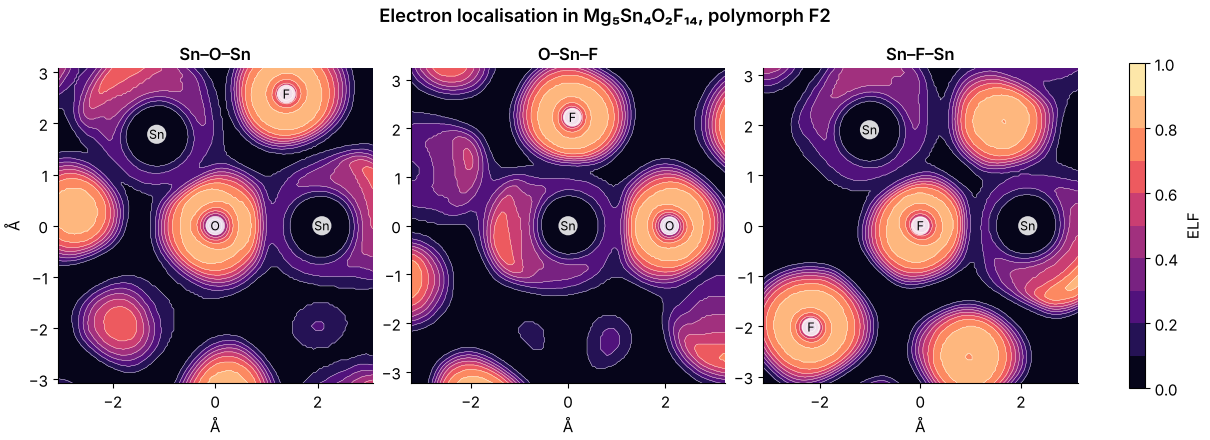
The electron localisation function of the valence electrons in planes through Sn–O–Sn, O–Sn–F and Sn–F–Sn. Atoms within 0.35 Å of a plane are labelled, and values inside their cores mean nothing. Any specks or ragged edges where the density is low are numerical noise.

VASP averages an electron's electrostatic energy in the smooth density over a small sphere round each nucleus. Between atoms of one element, a lower energy tends to bind the core electrons more tightly. It isn't a core level, which also feels exchange and correlation, and the true shape of the atom's own shells inside its sphere. So calculated core levels can split by more or less. These are VASP's values in eV, with the atoms in order of atomic number.

```
 average (electrostatic) potential at core
       1-121.0985       2-121.1006       3-121.0012       4-120.9999       5-119.6618
       6-119.2834       7-119.2561       8-119.6622       9-119.2844      10-119.6666
      11-119.6818      12-119.6809      13-119.2651      14-119.2630      15-119.2851
      16-119.2837      17-119.7418      18-119.7401      19-119.6734      20-119.6731
      21-119.7446      22-119.7468      23-119.2548      24-119.6664      25-119.3311
      26-119.3308      27-119.3194      28-119.3173      29-119.3729      30-119.3733
      31-119.3678      32-119.3663      33 -40.4187      34 -40.4178      35 -40.4410
      36 -40.4422      37 -40.5816      38 -40.5808      39 -40.4718      40 -40.4728
      41 -40.3982      42 -40.3982      43 -82.6069      44 -82.6061      45 -82.6184
      46 -82.6167      47 -82.7395      48 -82.7383      49 -82.6832      50 -82.6841
```

| Site | Energy at the core (eV) | Below the element's mean (eV) | Madelung potential of the Bader charges (V) | Of the nominal charges (V) |
| --- | --- | --- | --- | --- |
| Mg1 | -40.418 | -0.04 | -19.06 | -22.04 |
| Mg2 | -40.442 | -0.02 | -18.99 | -21.93 |
| Mg3 | -40.581 | +0.12 | -19.29 | -22.28 |
| Mg4 | -40.472 | +0.01 | -17.57 | -19.87 |
| Mg5 | -40.398 | -0.06 | -17.80 | -20.17 |
| Sn1 | -82.606 | -0.06 | -16.11 | -21.62 |
| Sn2 | -82.618 | -0.04 | -16.04 | -21.61 |
| Sn3 | -82.739 | +0.08 | -13.34 | -18.92 |
| Sn4 | -82.684 | +0.02 | -13.41 | -19.03 |
| O1 | -121.100 | +0.05 | +12.77 | +18.30 |
| O2 | -121.001 | -0.05 | +12.75 | +18.23 |
| F1 | -119.662 | +0.19 | +10.18 | +11.84 |
| F2 | -119.284 | -0.19 | +10.48 | +12.24 |
| F3 | -119.255 | -0.22 | +10.43 | +12.20 |
| F4 | -119.666 | +0.19 | +10.11 | +11.76 |
| F5 | -119.681 | +0.21 | +12.43 | +14.82 |
| F6 | -119.264 | -0.21 | +11.71 | +14.11 |
| F7 | -119.284 | -0.19 | +11.65 | +14.04 |
| F8 | -119.741 | +0.27 | +10.38 | +12.09 |
| F9 | -119.673 | +0.20 | +12.23 | +14.60 |
| F10 | -119.746 | +0.27 | +10.41 | +12.14 |
| F11 | -119.331 | -0.14 | +4.33 | +5.47 |
| F12 | -119.318 | -0.16 | +4.16 | +5.30 |
| F13 | -119.373 | -0.10 | +9.81 | +11.65 |
| F14 | -119.367 | -0.11 | +9.80 | +11.64 |

The Madelung potentials are Ewald sums over point charges at the other nuclei. A higher one binds electrons more tightly, but it leaves out the atom's own charge and the shapes of its neighbours, so it need not follow small shifts. Their energy, E = ½ Σ qV, is -7.99 eV per atom with the Bader charges and -12.24 with the nominal ones.

## Thermal expansion and heat capacity of polymorph F2

The phonons here are calculated in the learned interatomic potential that was used for the structure search.

A harmonic crystal doesn't expand. A real one does because its frequencies change with strain, so that straining it can lower the phonons' free energy at the cost of some elastic energy. Two routes are taken. The first expands to first order about the static structure, which gives every direction. The second finds the least of the free energy over several volumes, which also gives the bulk modulus against temperature, but it keeps the static shape of the cell at each volume. Neither includes the change of frequency that the phonons' own amplitudes bring.

Polymorph F2's values are those of ordering F2-1 (Pc, 50 atoms) alone. It stands for 100% of the weight at 300 K, which is its own and that of any other orderings that weren't calculated and are assigned to it. It is periodic, so disorder among the sites isn't included.

### Polymorph F2

The ordering (Pc, 50 atoms) was taken from DFT and relaxed again in the learned potential, since phonons need a structure at rest in the forces that are used. Its volume went from 13.470 to 13.598 Å³ per atom, a change of 0.9%, and the furthest that an atom moved within the cell was 0.150 Å. The conventional cell is then a = 12.820, b = 9.837 and c = 5.394 Å, with α = 90.0°, β = 91.8° and γ = 90.0°.

The force constants come from moving each of the 50 atoms of the primitive cell by ±0.02 Å along three axes, in a supercell of 3000 atoms whose shortest repeat is 36.2 Å. On a mesh of 12×6×4 wave vectors, which avoids Γ, the frequencies reach 19.34 THz and average 8.43 THz. The lowest is 0.24 THz, so none is imaginary.

The mesh's modes are spread as follows, per atom of the crystal. Each mode is divided among the elements by their shares of its kinetic energy.

| Frequency (THz) | All | O | F | Mg | Sn |
| --- | --- | --- | --- | --- | --- |
| 0.00 to 0.64 | 0.0028 | 0.0001 | 0.0008 | 0.0003 | 0.0016 |
| 0.64 to 1.29 | 0.0435 | 0.0027 | 0.0080 | 0.0017 | 0.0311 |
| 1.29 to 1.93 | 0.1386 | 0.0056 | 0.0189 | 0.0038 | 0.1104 |
| 1.93 to 2.58 | 0.0882 | 0.0041 | 0.0271 | 0.0077 | 0.0494 |
| 2.58 to 3.22 | 0.1336 | 0.0047 | 0.0569 | 0.0141 | 0.0580 |
| 3.22 to 3.87 | 0.1781 | 0.0060 | 0.0813 | 0.0198 | 0.0709 |
| 3.87 to 4.51 | 0.1401 | 0.0024 | 0.0958 | 0.0188 | 0.0231 |
| 4.51 to 5.16 | 0.1604 | 0.0066 | 0.0949 | 0.0207 | 0.0382 |
| 5.16 to 5.80 | 0.1467 | 0.0039 | 0.0889 | 0.0228 | 0.0311 |
| 5.80 to 6.45 | 0.1035 | 0.0010 | 0.0769 | 0.0206 | 0.0049 |
| 6.45 to 7.09 | 0.1228 | 0.0040 | 0.0932 | 0.0180 | 0.0075 |
| 7.09 to 7.74 | 0.1336 | 0.0094 | 0.0936 | 0.0206 | 0.0100 |
| 7.74 to 8.38 | 0.1364 | 0.0175 | 0.0834 | 0.0240 | 0.0115 |
| 8.38 to 9.03 | 0.1161 | 0.0088 | 0.0745 | 0.0275 | 0.0053 |
| 9.03 to 9.67 | 0.1460 | 0.0049 | 0.1032 | 0.0338 | 0.0040 |
| 9.67 to 10.32 | 0.1651 | 0.0070 | 0.1138 | 0.0398 | 0.0046 |
| 10.32 to 10.96 | 0.1336 | 0.0060 | 0.0901 | 0.0339 | 0.0037 |
| 10.96 to 11.61 | 0.1369 | 0.0101 | 0.0905 | 0.0331 | 0.0032 |
| 11.61 to 12.25 | 0.1089 | 0.0038 | 0.0646 | 0.0394 | 0.0011 |
| 12.25 to 12.90 | 0.0901 | 0.0037 | 0.0571 | 0.0289 | 0.0005 |
| 12.90 to 13.54 | 0.0982 | 0.0122 | 0.0555 | 0.0293 | 0.0012 |
| 13.54 to 14.18 | 0.1076 | 0.0201 | 0.0603 | 0.0255 | 0.0018 |
| 14.18 to 14.83 | 0.0982 | 0.0197 | 0.0418 | 0.0349 | 0.0017 |
| 14.83 to 15.47 | 0.0649 | 0.0128 | 0.0280 | 0.0231 | 0.0010 |
| 15.47 to 16.12 | 0.0467 | 0.0122 | 0.0177 | 0.0159 | 0.0009 |
| 16.12 to 16.76 | 0.0596 | 0.0088 | 0.0313 | 0.0188 | 0.0007 |
| 16.76 to 17.41 | 0.0568 | 0.0133 | 0.0250 | 0.0175 | 0.0009 |
| 17.41 to 18.05 | 0.0225 | 0.0125 | 0.0053 | 0.0041 | 0.0007 |
| 18.05 to 18.70 | 0.0122 | 0.0095 | 0.0012 | 0.0010 | 0.0006 |
| 18.70 to 19.34 | 0.0083 | 0.0067 | 0.0007 | 0.0005 | 0.0004 |

#### Heat capacity and entropy

With x = hν/kT, a mode adds k·x²eˣ/(eˣ − 1)² to the heat capacity, k[x/(eˣ − 1) − ln(1 − e⁻ˣ)] to the entropy, and hν/2 + kT ln(1 − e⁻ˣ) to the free energy. These are averaged over the mesh, and given per atom. The mean square frequency is 90.94 THz², which corresponds to a Debye temperature of (h/k)·√(5⟨ν²⟩/3) = 591 K.

| T (K) | Free energy (meV) | Energy (meV) | Entropy (k) | Cv (k) | Cv (J/(g K)) |
| --- | --- | --- | --- | --- | --- |
| 0 | 52.32 | 52.32 | 0.0000 | 0.0000 | 0.0000 |
| 30 | 52.25 | 52.50 | 0.0961 | 0.2150 | 0.0500 |
| 40 | 52.13 | 52.74 | 0.1763 | 0.3504 | 0.0814 |
| 50 | 51.94 | 53.11 | 0.2697 | 0.4925 | 0.1145 |
| 75 | 51.08 | 54.55 | 0.5371 | 0.8490 | 0.1973 |
| 100 | 49.61 | 56.75 | 0.8281 | 1.1857 | 0.2756 |
| 125 | 47.51 | 59.63 | 1.1256 | 1.4843 | 0.3450 |
| 150 | 44.77 | 63.11 | 1.4193 | 1.7368 | 0.4037 |
| 200 | 37.44 | 71.46 | 1.9741 | 2.1122 | 0.4909 |
| 250 | 27.83 | 81.13 | 2.4737 | 2.3574 | 0.5479 |
| 300 | 16.20 | 91.66 | 2.9188 | 2.5196 | 0.5856 |
| 350 | 2.75 | 102.76 | 3.3160 | 2.6299 | 0.6112 |
| 400 | −12.32 | 114.27 | 3.6725 | 2.7075 | 0.6293 |
| 450 | −28.85 | 126.06 | 3.9949 | 2.7636 | 0.6423 |
| 500 | −46.70 | 138.07 | 4.2883 | 2.8053 | 0.6520 |
| 600 | −85.94 | 162.50 | 4.8052 | 2.8618 | 0.6651 |
| 700 | −129.31 | 187.33 | 5.2492 | 2.8971 | 0.6733 |
| 800 | −176.25 | 212.40 | 5.6377 | 2.9205 | 0.6788 |
| 900 | −226.35 | 237.64 | 5.9827 | 2.9368 | 0.6826 |
| 1000 | −279.26 | 263.00 | 6.2927 | 2.9486 | 0.6853 |

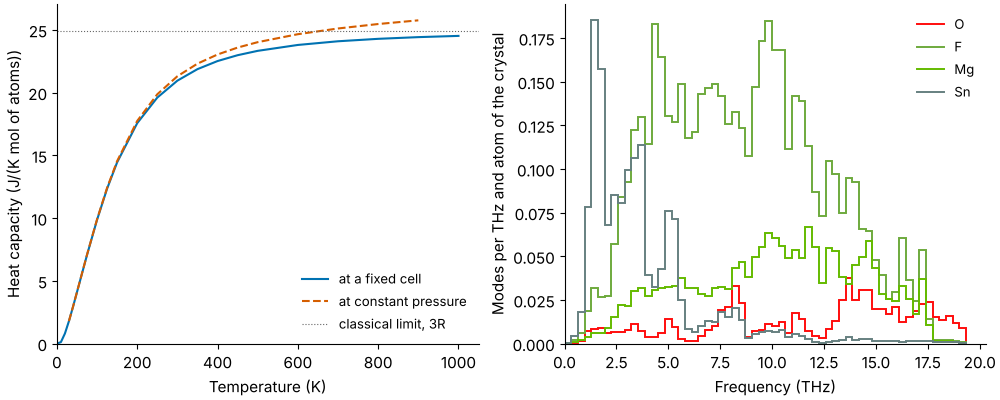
The lattice's heat capacity in F2 (left), and the density of the phonons from which it comes, divided among the elements by their shares of each mode's kinetic energy (right). The curve at constant pressure ends before the strain from warming passes 1.7% in the mean or 3% in one direction.

#### Stiffness

The cell was strained by ±0.6% in each of the six Voigt directions, with shears as engineering strains, and its atoms were relaxed each time. x, y and z are the Cartesian axes in which the conventional cell's unit vectors are a = (0.032, 0.000, 1.000), b = (0.000, 1.000, 0.000), c = (−1.000, 0.000, −0.001). Stresses are in GPa, and positive in tension.

| Strain | xx | yy | zz | yz | xz | xy | Energy (meV/atom) | Largest shift (Å) |
| --- | --- | --- | --- | --- | --- | --- | --- | --- |
| +xx | 0.687 | 0.214 | 0.111 | 0.000 | −0.015 | 0.000 | 0.178 | 0.012 |
| −xx | −0.708 | −0.224 | −0.120 | 0.000 | 0.013 | 0.000 | 0.182 | 0.013 |
| +yy | 0.220 | 0.520 | 0.142 | 0.000 | −0.026 | 0.000 | 0.133 | 0.037 |
| −yy | −0.222 | −0.542 | −0.154 | 0.000 | 0.025 | 0.000 | 0.140 | 0.036 |
| +zz | 0.109 | 0.138 | 0.437 | 0.000 | 0.027 | 0.000 | 0.114 | 0.050 |
| −zz | −0.125 | −0.155 | −0.476 | 0.000 | −0.022 | 0.000 | 0.120 | 0.051 |
| +yz | 0.000 | −0.001 | −0.002 | 0.183 | 0.000 | −0.021 | 0.050 | 0.009 |
| −yz | 0.000 | −0.001 | −0.002 | −0.183 | 0.000 | 0.021 | 0.050 | 0.009 |
| +xz | −0.015 | −0.027 | 0.022 | 0.000 | 0.078 | 0.000 | 0.023 | 0.022 |
| −xz | 0.014 | 0.024 | −0.023 | 0.000 | −0.074 | 0.000 | 0.022 | 0.025 |
| +xy | −0.002 | −0.001 | 0.001 | −0.020 | 0.000 | 0.223 | 0.057 | 0.006 |
| −xy | −0.002 | −0.001 | 0.001 | 0.021 | 0.000 | −0.223 | 0.057 | 0.006 |

Each column of the stiffness is the difference between two such stresses over 0.012. So C₁₁ = (0.687 − (−0.708))/0.012 = 116.2 GPa. Making the matrix symmetric and giving it the relaxed structure's symmetry changes no entry by more than 0.2 GPa.

| C (GPa) | xx | yy | zz | yz | xz | xy |
| --- | --- | --- | --- | --- | --- | --- |
| xx | 116.2 | 36.7 | 19.4 | 0.0 | −2.4 | 0.0 |
| yy | 36.7 | 88.5 | 24.6 | 0.0 | −4.3 | 0.0 |
| zz | 19.4 | 24.6 | 76.1 | 0.0 | 3.9 | 0.0 |
| yz | 0.0 | 0.0 | 0.0 | 30.5 | 0.0 | −3.4 |
| xz | −2.4 | −4.3 | 3.9 | 0.0 | 12.7 | 0.0 |
| xy | 0.0 | 0.0 | 0.0 | −3.4 | 0.0 | 37.1 |

Its least eigenvalue is 11.9 GPa, so it resists every strain. Its inverse is the compliance S, and one over the sum of S's upper left nine entries is the static bulk modulus under even pressure, 47.1 GPa.

#### Grüneisen parameters

The force constants were calculated again in each of the twelve strained cells. A mode with eigenvector e and angular frequency ω then has γᵢ = −⟨e|∂D/∂εᵢ|e⟩/(2ω²) = −∂ln ω/∂εᵢ, where D is the dynamical matrix, and its volume parameter is the mean of γ along x, y and z. The optical modes at Γ are these. Each tensor is given the relaxed structure's symmetry, since a supercell can have less. Modes within 0.005 THz share their mean. No separate long-range electric term is added to the phonons, so the splitting of longitudinal from transverse optical modes is missing at Γ and rough near it.

| Mode | THz | Mostly | γ xx | γ yy | γ zz | γ volume |
| --- | --- | --- | --- | --- | --- | --- |
| 4 | 1.00 | Sn 66% | 3.32 | 6.79 | 12.05 | 7.39 |
| 5 | 1.05 | Sn 57% | −2.02 | 1.37 | −3.46 | −1.37 |
| 6 | 1.10 | Sn 48% | 3.00 | 2.54 | 1.10 | 2.21 |
| 7 | 1.31 | Sn 78% | 2.08 | 4.92 | 6.87 | 4.62 |
| 8 | 1.37 | Sn 63% | 1.72 | 4.53 | 1.16 | 2.47 |
| 9 | 1.51 | Sn 59% | 0.64 | 1.06 | 1.88 | 1.19 |
| 10 | 1.64 | Sn 82% | 0.87 | 1.42 | 5.07 | 2.45 |
| 11 | 1.68 | Sn 78% | −0.29 | 2.51 | 10.98 | 4.40 |
| 12 | 1.73 | Sn 62% | −1.11 | 2.80 | 0.83 | 0.84 |
| 13 | 1.95 | Sn 64% | 0.36 | −1.49 | −0.99 | −0.71 |
| 14 | 2.09 | Sn 79% | 0.87 | 4.05 | 6.33 | 3.75 |
| 15 | 2.36 | F 44% | 1.06 | 0.64 | 3.44 | 1.71 |
| 16 | 2.54 | F 64% | 0.26 | 2.29 | 1.82 | 1.46 |
| 17 | 2.61 | F 52% | 1.40 | 0.49 | 0.26 | 0.72 |
| 18 | 2.63 | F 46% | 0.66 | 0.94 | 3.09 | 1.56 |
| 19 | 2.70 | F 69% | 0.75 | 1.34 | 0.19 | 0.76 |
| 20 | 3.01 | F 66% | 0.36 | 0.56 | 1.40 | 0.77 |
| 21 | 3.06 | F 49% | 1.14 | 0.65 | 0.04 | 0.61 |
| 22 | 3.17 | Sn 51% | −0.61 | 1.47 | 0.62 | 0.49 |
| 23 | 3.29 | F 53% | 1.84 | 2.56 | 3.44 | 2.62 |
| 24 | 3.36 | F 68% | 1.40 | 0.67 | 3.31 | 1.79 |
| 25 | 3.44 | Sn 44% | 0.81 | 0.70 | 0.81 | 0.78 |
| 26 | 3.52 | Sn 65% | 0.92 | 1.63 | 0.03 | 0.86 |
| 27 | 3.65 | Sn 56% | 1.06 | 0.85 | 0.17 | 0.69 |
| 28 | 3.67 | F 51% | 0.89 | 1.13 | 1.08 | 1.03 |
| 29 | 3.70 | Sn 82% | 0.92 | 1.22 | 0.68 | 0.94 |
| 30 | 3.79 | Sn 63% | 1.00 | 0.24 | 1.13 | 0.79 |
| 31 | 3.83 | F 52% | 0.76 | 1.00 | 2.34 | 1.37 |
| 32 | 3.84 | Sn 50% | 1.00 | 0.99 | 0.01 | 0.67 |
| 33 | 4.01 | F 77% | 1.29 | 2.00 | 0.54 | 1.28 |
| 34 | 4.06 | F 55% | 1.11 | 0.17 | 1.24 | 0.84 |
| 35 | 4.18 | F 77% | 0.11 | 0.41 | 0.45 | 0.33 |
| 36 | 4.29 | F 86% | 1.45 | 2.31 | 1.09 | 1.62 |
| 37 | 4.35 | F 89% | 1.21 | 0.57 | 1.11 | 0.97 |
| 38 | 4.41 | F 56% | 1.33 | 0.21 | 0.61 | 0.72 |
| 39 | 4.57 | F 80% | 0.77 | 0.88 | −0.40 | 0.41 |
| 40 | 4.70 | F 83% | 0.88 | 0.37 | 0.57 | 0.61 |
| 41 | 4.71 | Sn 58% | 0.50 | −0.19 | −0.95 | −0.21 |
| 42 | 4.94 | Sn 68% | 0.47 | −1.21 | −0.57 | −0.43 |
| 43 | 5.04 | F 56% | 0.23 | 0.33 | 1.42 | 0.66 |
| 44 | 5.05 | Sn 47% | 0.16 | −0.54 | −0.36 | −0.24 |
| 45 | 5.06 | Sn 51% | 0.78 | 0.22 | 1.51 | 0.84 |
| 46 | 5.21 | F 66% | 0.53 | 0.37 | 0.31 | 0.40 |
| 47 | 5.43 | F 68% | 1.13 | 0.47 | 0.94 | 0.84 |
| 48 | 5.59 | F 66% | 0.84 | 1.09 | 0.81 | 0.91 |
| 49 | 5.71 | F 65% | 0.33 | 0.22 | 0.46 | 0.34 |
| 50 | 5.72 | F 71% | 1.01 | 0.15 | −1.28 | −0.04 |
| 51 | 5.86 | F 79% | 0.77 | 0.67 | 0.10 | 0.51 |
| 52 | 5.94 | F 60% | 0.83 | −0.30 | −0.11 | 0.14 |
| 53 | 6.02 | F 68% | 0.89 | 0.62 | −0.05 | 0.48 |
| 54 | 6.15 | F 89% | 1.25 | 0.76 | 1.77 | 1.26 |
| 55 | 6.25 | F 81% | 0.59 | 0.28 | 0.63 | 0.50 |
| 56 | 6.27 | F 67% | 0.86 | 0.51 | −0.02 | 0.45 |
| 57 | 6.37 | F 75% | 0.72 | 0.57 | 0.79 | 0.69 |
| 58 | 6.57 | F 74% | 1.28 | 0.50 | 1.17 | 0.98 |
| 59 | 6.77 | F 91% | 1.66 | 0.67 | 0.18 | 0.84 |
| 60 | 6.93 | Sn 47% | 1.20 | −1.07 | −2.91 | −0.92 |
| 61 | 7.03 | F 87% | 0.87 | 0.98 | 0.77 | 0.87 |
| 62 | 7.04 | F 81% | 1.40 | 0.89 | −0.02 | 0.75 |
| 63 | 7.12 | F 87% | 1.90 | 0.97 | 0.78 | 1.22 |
| 64 | 7.17 | F 76% | 1.16 | 2.13 | 0.76 | 1.35 |
| 65 | 7.30 | F 91% | 1.55 | 0.74 | 0.42 | 0.90 |
| 66 | 7.32 | F 73% | 1.73 | 0.69 | 0.11 | 0.84 |
| 67 | 7.45 | Sn 38% | 0.57 | 0.10 | 0.01 | 0.23 |
| 68 | 7.49 | F 78% | 0.81 | 1.63 | 1.34 | 1.26 |
| 69 | 7.54 | F 68% | 1.11 | 0.88 | 1.60 | 1.20 |
| 70 | 7.65 | F 84% | 1.41 | 1.07 | −0.06 | 0.81 |
| 71 | 7.67 | F 49% | 0.59 | 0.50 | 0.97 | 0.69 |
| 72 | 7.81 | F 46% | 0.83 | 1.51 | 1.20 | 1.18 |
| 73 | 7.90 | F 79% | 1.53 | 1.15 | 0.09 | 0.92 |
| 74 | 8.14 | F 37% | 0.82 | 1.37 | 1.69 | 1.29 |
| 75 | 8.20 | F 80% | 1.09 | 2.37 | 0.87 | 1.44 |
| 76 | 8.24 | F 71% | 0.64 | 1.15 | 1.42 | 1.07 |
| 77 | 8.25 | F 67% | 0.95 | 1.66 | 0.70 | 1.10 |
| 78 | 8.38 | F 46% | 1.04 | 0.53 | 1.10 | 0.89 |
| 79 | 8.55 | F 65% | 0.80 | 0.59 | 0.94 | 0.78 |
| 80 | 8.70 | F 68% | 1.29 | 0.99 | 0.67 | 0.98 |
| 81 | 8.90 | F 56% | 1.64 | 1.84 | 1.07 | 1.52 |
| 82 | 8.90 | F 66% | 1.35 | 1.40 | 0.85 | 1.20 |
| 83 | 9.17 | F 77% | 1.13 | 2.13 | 1.21 | 1.49 |
| 84 | 9.18 | F 77% | 1.59 | 2.33 | 1.28 | 1.73 |
| 85 | 9.32 | F 73% | 0.98 | 1.27 | 0.93 | 1.06 |
| 86 | 9.36 | F 71% | 0.91 | 1.25 | 0.86 | 1.01 |
| 87 | 9.47 | F 59% | 1.15 | 1.53 | 0.69 | 1.12 |
| 88 | 9.53 | F 76% | 1.10 | 1.00 | 0.36 | 0.82 |
| 89 | 9.56 | F 76% | 1.27 | 0.99 | 0.54 | 0.94 |
| 90 | 9.69 | F 77% | 1.05 | 0.92 | 0.72 | 0.89 |
| 91 | 9.73 | F 72% | 1.42 | 1.11 | 0.72 | 1.08 |
| 92 | 9.77 | F 75% | 0.88 | 1.07 | 0.54 | 0.83 |
| 93 | 9.87 | F 67% | 0.95 | 1.45 | 1.24 | 1.21 |
| 94 | 9.89 | F 71% | 1.46 | 1.39 | 0.24 | 1.03 |
| 95 | 10.02 | F 63% | 1.67 | 1.52 | 0.19 | 1.13 |
| 96 | 10.08 | F 72% | 1.16 | 0.90 | 0.25 | 0.77 |
| 97 | 10.13 | F 69% | 1.05 | 1.61 | 0.64 | 1.10 |
| 98 | 10.26 | F 77% | 0.58 | −0.28 | −1.12 | −0.27 |
| 99 | 10.31 | F 63% | 0.87 | 0.92 | 0.97 | 0.92 |
| 100 | 10.34 | F 65% | 1.55 | 0.67 | −0.04 | 0.72 |
| 101 | 10.39 | F 78% | 1.58 | 0.54 | −0.08 | 0.68 |
| 102 | 10.83 | F 54% | 0.95 | 1.86 | 0.74 | 1.18 |
| 103 | 10.97 | F 69% | 0.83 | 1.07 | 0.61 | 0.84 |
| 104 | 11.05 | F 68% | 1.03 | 0.75 | 0.22 | 0.67 |
| 105 | 11.10 | F 56% | 1.13 | 0.42 | −0.08 | 0.49 |
| 106 | 11.14 | F 69% | 0.68 | 0.58 | 0.31 | 0.52 |
| 107 | 11.25 | F 56% | 1.19 | 0.83 | 1.07 | 1.03 |
| 108 | 11.27 | Mg 51% | 0.56 | 0.43 | 0.26 | 0.42 |
| 109 | 11.41 | F 72% | 1.06 | 0.72 | 0.53 | 0.77 |
| 110 | 11.52 | F 70% | 0.90 | 1.11 | 0.62 | 0.88 |
| 111 | 11.58 | F 63% | 1.05 | 0.02 | −0.57 | 0.17 |
| 112 | 11.64 | F 81% | 0.74 | 0.57 | 0.64 | 0.65 |
| 113 | 11.65 | F 59% | 1.15 | 0.98 | 0.76 | 0.96 |
| 114 | 11.75 | F 46% | 0.99 | 0.53 | 0.20 | 0.58 |
| 115 | 11.88 | F 64% | 1.88 | 0.53 | 0.12 | 0.84 |
| 116 | 11.98 | F 52% | 1.72 | 1.24 | 0.93 | 1.30 |
| 117 | 12.02 | F 64% | 1.66 | 0.85 | 0.49 | 1.00 |
| 118 | 12.04 | Mg 52% | 1.71 | 0.54 | 1.44 | 1.23 |
| 119 | 12.35 | F 67% | 1.80 | 0.81 | 0.79 | 1.13 |
| 120 | 12.48 | F 60% | 1.95 | 0.73 | 0.62 | 1.10 |
| 121 | 12.64 | F 66% | 0.88 | 0.49 | 0.63 | 0.67 |
| 122 | 12.90 | F 65% | 0.89 | 0.98 | 1.06 | 0.98 |
| 123 | 12.93 | F 58% | 0.96 | 1.35 | 0.85 | 1.05 |
| 124 | 13.27 | O 48% | 1.34 | 0.90 | −0.03 | 0.74 |
| 125 | 13.31 | F 46% | 1.11 | 0.92 | 0.35 | 0.79 |
| 126 | 13.37 | F 53% | 1.07 | 0.42 | 0.04 | 0.51 |
| 127 | 13.46 | F 74% | 1.32 | 1.28 | 0.90 | 1.16 |
| 128 | 13.52 | F 56% | 0.88 | 0.53 | 0.81 | 0.74 |
| 129 | 13.57 | F 47% | 0.89 | 1.18 | 0.42 | 0.83 |
| 130 | 13.65 | F 53% | 1.18 | 1.48 | 0.97 | 1.21 |
| 131 | 13.87 | Mg 35% | 1.00 | 1.24 | 0.70 | 0.98 |
| 132 | 13.89 | F 59% | 1.09 | 1.69 | 1.08 | 1.28 |
| 133 | 14.15 | F 71% | 1.23 | 2.05 | 0.97 | 1.42 |
| 134 | 14.16 | F 66% | 0.68 | 1.38 | 0.39 | 0.82 |
| 135 | 14.25 | F 48% | 1.63 | 1.36 | 0.93 | 1.31 |
| 136 | 14.37 | F 39% | 0.97 | 0.88 | 0.02 | 0.62 |
| 137 | 14.63 | Mg 57% | 1.18 | 0.87 | 1.21 | 1.09 |
| 138 | 14.72 | F 38% | 1.03 | 0.73 | −0.20 | 0.52 |
| 139 | 14.96 | O 38% | 1.00 | 0.03 | −0.33 | 0.24 |
| 140 | 15.34 | F 64% | 0.77 | 1.55 | 0.89 | 1.07 |
| 141 | 15.51 | F 39% | 0.47 | 0.22 | 0.10 | 0.26 |
| 142 | 15.54 | O 50% | 0.65 | 0.26 | 0.15 | 0.35 |
| 143 | 16.05 | Mg 37% | 0.57 | 0.38 | 0.14 | 0.36 |
| 144 | 16.43 | F 71% | 0.49 | 0.99 | 0.88 | 0.79 |
| 145 | 16.51 | F 59% | 0.74 | 1.27 | 0.89 | 0.97 |
| 146 | 17.06 | F 64% | 0.29 | 0.83 | 0.54 | 0.55 |
| 147 | 17.09 | F 58% | 0.46 | 0.95 | 0.66 | 0.69 |
| 148 | 17.43 | Mg 43% | 0.31 | 0.37 | 0.36 | 0.35 |
| 149 | 17.76 | O 93% | 1.56 | 0.74 | −0.17 | 0.71 |
| 150 | 19.10 | O 85% | 1.05 | 0.50 | −0.26 | 0.43 |

Over the whole mesh, with the branches numbered by frequency at each wave vector:

| Branch | Range (THz) | Mean γ | Its standard deviation | Heat capacity at 300 K (k) | Mostly |
| --- | --- | --- | --- | --- | --- |
| 1 | 0.24 to 1.37 | 2.67 | 1.12 | 0.997 | Sn 75% |
| 2 | 0.36 to 1.40 | 2.52 | 0.66 | 0.997 | Sn 76% |
| 3 | 0.60 to 1.50 | 3.10 | 0.81 | 0.996 | Sn 79% |
| 4 | 0.99 to 1.52 | 3.38 | 1.40 | 0.996 | Sn 80% |
| 5 | 1.08 to 1.75 | 2.39 | 0.97 | 0.995 | Sn 79% |
| 6 | 1.19 to 1.78 | 1.67 | 1.36 | 0.995 | Sn 79% |
| 7 | 1.31 to 1.82 | 3.50 | 0.90 | 0.994 | Sn 82% |
| 8 | 1.40 to 1.86 | 3.72 | 1.07 | 0.994 | Sn 82% |
| 9 | 1.48 to 2.39 | 1.20 | 1.01 | 0.992 | Sn 69% |
| 10 | 1.53 to 2.46 | 1.62 | 0.84 | 0.991 | Sn 71% |
| 11 | 1.61 to 2.49 | 1.32 | 0.91 | 0.990 | Sn 70% |
| 12 | 1.74 to 2.62 | 1.41 | 1.17 | 0.989 | Sn 68% |
| 13 | 1.88 to 2.75 | 1.47 | 0.98 | 0.988 | Sn 45% |
| 14 | 2.11 to 2.78 | 1.44 | 0.56 | 0.986 | F 41% |
| 15 | 2.33 to 2.93 | 1.20 | 0.57 | 0.985 | F 46% |
| 16 | 2.43 to 3.00 | 1.16 | 0.48 | 0.984 | F 45% |
| 17 | 2.51 to 3.23 | 1.28 | 0.34 | 0.983 | F 44% |
| 18 | 2.62 to 3.26 | 1.12 | 0.51 | 0.982 | F 45% |
| 19 | 2.72 to 3.37 | 1.13 | 0.40 | 0.981 | F 43% |
| 20 | 2.85 to 3.41 | 1.05 | 0.29 | 0.979 | F 43% |
| 21 | 3.04 to 3.44 | 1.11 | 0.32 | 0.978 | F 43% |
| 22 | 3.12 to 3.53 | 1.09 | 0.32 | 0.977 | F 47% |
| 23 | 3.21 to 3.55 | 1.07 | 0.28 | 0.976 | F 47% |
| 24 | 3.26 to 3.62 | 1.26 | 0.37 | 0.975 | F 48% |
| 25 | 3.36 to 3.68 | 1.17 | 0.35 | 0.974 | F 47% |
| 26 | 3.44 to 3.78 | 1.09 | 0.31 | 0.973 | F 47% |
| 27 | 3.49 to 3.85 | 1.05 | 0.30 | 0.972 | F 49% |
| 28 | 3.55 to 3.94 | 0.95 | 0.25 | 0.971 | F 50% |
| 29 | 3.60 to 4.10 | 0.92 | 0.20 | 0.969 | F 49% |
| 30 | 3.68 to 4.19 | 0.87 | 0.19 | 0.968 | F 53% |
| 31 | 3.75 to 4.29 | 0.95 | 0.22 | 0.966 | F 57% |
| 32 | 3.80 to 4.35 | 0.91 | 0.24 | 0.965 | F 62% |
| 33 | 3.93 to 4.47 | 0.87 | 0.24 | 0.963 | F 67% |
| 34 | 4.00 to 4.51 | 0.99 | 0.25 | 0.962 | F 69% |
| 35 | 4.19 to 4.61 | 0.93 | 0.20 | 0.960 | F 73% |
| 36 | 4.23 to 4.67 | 0.90 | 0.22 | 0.959 | F 75% |
| 37 | 4.35 to 4.77 | 0.68 | 0.21 | 0.957 | F 75% |
| 38 | 4.42 to 4.81 | 0.57 | 0.16 | 0.956 | F 70% |
| 39 | 4.50 to 4.92 | 0.55 | 0.20 | 0.954 | F 68% |
| 40 | 4.60 to 4.96 | 0.28 | 0.31 | 0.953 | F 56% |
| 41 | 4.71 to 5.03 | 0.40 | 0.24 | 0.951 | F 59% |
| 42 | 4.83 to 5.08 | 0.43 | 0.23 | 0.949 | F 59% |
| 43 | 4.89 to 5.15 | 0.43 | 0.22 | 0.948 | F 53% |
| 44 | 4.98 to 5.20 | 0.38 | 0.21 | 0.946 | F 45% |
| 45 | 5.04 to 5.25 | 0.56 | 0.19 | 0.945 | F 44% |
| 46 | 5.18 to 5.37 | 0.38 | 0.20 | 0.943 | F 51% |
| 47 | 5.26 to 5.47 | 0.50 | 0.15 | 0.941 | F 53% |
| 48 | 5.33 to 5.65 | 0.48 | 0.19 | 0.939 | F 57% |
| 49 | 5.35 to 5.72 | 0.60 | 0.13 | 0.938 | F 66% |
| 50 | 5.47 to 5.81 | 0.48 | 0.14 | 0.936 | F 67% |
| 51 | 5.52 to 5.88 | 0.53 | 0.23 | 0.934 | F 70% |
| 52 | 5.57 to 6.02 | 0.69 | 0.18 | 0.931 | F 74% |
| 53 | 5.68 to 6.10 | 0.74 | 0.25 | 0.928 | F 74% |
| 54 | 5.78 to 6.19 | 0.72 | 0.18 | 0.926 | F 76% |
| 55 | 5.94 to 6.39 | 0.80 | 0.16 | 0.923 | F 75% |
| 56 | 6.07 to 6.52 | 0.78 | 0.13 | 0.920 | F 73% |
| 57 | 6.21 to 6.59 | 0.80 | 0.13 | 0.917 | F 74% |
| 58 | 6.31 to 6.69 | 0.90 | 0.13 | 0.914 | F 77% |
| 59 | 6.44 to 6.77 | 0.89 | 0.13 | 0.911 | F 77% |
| 60 | 6.48 to 6.98 | 0.89 | 0.25 | 0.908 | F 76% |
| 61 | 6.61 to 7.04 | 0.90 | 0.39 | 0.906 | F 74% |
| 62 | 6.73 to 7.13 | 0.90 | 0.41 | 0.903 | F 74% |
| 63 | 6.94 to 7.21 | 0.96 | 0.25 | 0.900 | F 75% |
| 64 | 6.98 to 7.30 | 0.99 | 0.24 | 0.898 | F 77% |
| 65 | 7.12 to 7.39 | 0.92 | 0.18 | 0.895 | F 72% |
| 66 | 7.20 to 7.48 | 0.93 | 0.18 | 0.893 | F 73% |
| 67 | 7.29 to 7.62 | 0.92 | 0.26 | 0.889 | F 66% |
| 68 | 7.37 to 7.70 | 0.89 | 0.19 | 0.887 | F 68% |
| 69 | 7.54 to 7.78 | 0.92 | 0.18 | 0.884 | F 67% |
| 70 | 7.60 to 7.85 | 0.96 | 0.16 | 0.882 | F 64% |
| 71 | 7.70 to 7.97 | 0.98 | 0.14 | 0.879 | F 66% |
| 72 | 7.79 to 8.03 | 1.01 | 0.19 | 0.876 | F 66% |
| 73 | 7.91 to 8.17 | 1.09 | 0.16 | 0.873 | F 64% |
| 74 | 8.00 to 8.22 | 1.02 | 0.16 | 0.870 | F 59% |
| 75 | 8.05 to 8.32 | 1.05 | 0.10 | 0.868 | F 60% |
| 76 | 8.13 to 8.36 | 1.11 | 0.14 | 0.866 | F 56% |
| 77 | 8.29 to 8.48 | 1.18 | 0.17 | 0.862 | F 54% |
| 78 | 8.36 to 8.60 | 1.24 | 0.16 | 0.860 | F 56% |
| 79 | 8.48 to 8.71 | 1.15 | 0.13 | 0.856 | F 64% |
| 80 | 8.54 to 8.82 | 1.13 | 0.14 | 0.854 | F 65% |
| 81 | 8.74 to 8.96 | 1.08 | 0.13 | 0.849 | F 69% |
| 82 | 8.83 to 9.07 | 1.06 | 0.13 | 0.845 | F 72% |
| 83 | 8.90 to 9.24 | 1.09 | 0.20 | 0.842 | F 73% |
| 84 | 9.08 to 9.27 | 1.14 | 0.21 | 0.838 | F 70% |
| 85 | 9.17 to 9.38 | 1.19 | 0.18 | 0.836 | F 70% |
| 86 | 9.26 to 9.43 | 1.18 | 0.13 | 0.833 | F 69% |
| 87 | 9.34 to 9.54 | 1.24 | 0.13 | 0.830 | F 70% |
| 88 | 9.40 to 9.63 | 1.19 | 0.18 | 0.827 | F 71% |
| 89 | 9.51 to 9.69 | 1.22 | 0.16 | 0.825 | F 72% |
| 90 | 9.58 to 9.72 | 1.22 | 0.16 | 0.822 | F 71% |
| 91 | 9.68 to 9.81 | 1.17 | 0.17 | 0.820 | F 71% |
| 92 | 9.75 to 9.89 | 1.11 | 0.19 | 0.818 | F 70% |
| 93 | 9.83 to 10.00 | 1.07 | 0.17 | 0.815 | F 68% |
| 94 | 9.89 to 10.10 | 1.07 | 0.16 | 0.813 | F 68% |
| 95 | 9.96 to 10.15 | 1.04 | 0.12 | 0.810 | F 69% |
| 96 | 10.03 to 10.22 | 0.97 | 0.18 | 0.807 | F 68% |
| 97 | 10.16 to 10.31 | 0.85 | 0.24 | 0.804 | F 69% |
| 98 | 10.24 to 10.40 | 0.80 | 0.21 | 0.801 | F 69% |
| 99 | 10.28 to 10.48 | 0.68 | 0.22 | 0.799 | F 69% |
| 100 | 10.38 to 10.54 | 0.71 | 0.17 | 0.797 | F 69% |
| 101 | 10.45 to 10.64 | 0.63 | 0.28 | 0.794 | F 69% |
| 102 | 10.51 to 10.83 | 0.73 | 0.19 | 0.790 | F 65% |
| 103 | 10.63 to 11.00 | 0.79 | 0.13 | 0.786 | F 63% |
| 104 | 10.68 to 11.06 | 0.74 | 0.14 | 0.783 | F 65% |
| 105 | 10.79 to 11.18 | 0.74 | 0.14 | 0.778 | F 66% |
| 106 | 10.88 to 11.22 | 0.72 | 0.14 | 0.775 | F 65% |
| 107 | 10.95 to 11.30 | 0.74 | 0.13 | 0.772 | F 65% |
| 108 | 11.02 to 11.41 | 0.78 | 0.15 | 0.769 | F 68% |
| 109 | 11.12 to 11.48 | 0.68 | 0.18 | 0.765 | F 70% |
| 110 | 11.19 to 11.53 | 0.55 | 0.25 | 0.763 | F 69% |
| 111 | 11.32 to 11.62 | 0.66 | 0.22 | 0.760 | F 66% |
| 112 | 11.42 to 11.72 | 0.74 | 0.17 | 0.756 | F 63% |
| 113 | 11.58 to 11.82 | 0.77 | 0.14 | 0.752 | F 61% |
| 114 | 11.72 to 11.92 | 0.80 | 0.11 | 0.748 | F 56% |
| 115 | 11.82 to 12.03 | 0.82 | 0.14 | 0.744 | F 57% |
| 116 | 11.93 to 12.11 | 0.86 | 0.18 | 0.741 | F 57% |
| 117 | 12.04 to 12.50 | 1.03 | 0.10 | 0.732 | F 66% |
| 118 | 12.19 to 12.55 | 1.04 | 0.08 | 0.730 | F 68% |
| 119 | 12.34 to 12.80 | 1.08 | 0.10 | 0.721 | F 63% |
| 120 | 12.51 to 12.86 | 0.99 | 0.11 | 0.717 | F 61% |
| 121 | 12.60 to 12.94 | 0.94 | 0.13 | 0.714 | F 61% |
| 122 | 12.80 to 13.06 | 0.99 | 0.11 | 0.709 | F 61% |
| 123 | 12.91 to 13.21 | 0.99 | 0.13 | 0.704 | F 59% |
| 124 | 12.98 to 13.30 | 0.94 | 0.12 | 0.700 | F 55% |
| 125 | 13.18 to 13.44 | 0.86 | 0.16 | 0.695 | F 53% |
| 126 | 13.27 to 13.58 | 0.91 | 0.20 | 0.690 | F 56% |
| 127 | 13.46 to 13.73 | 0.57 | 0.44 | 0.684 | F 53% |
| 128 | 13.58 to 13.81 | 0.61 | 0.49 | 0.680 | F 54% |
| 129 | 13.63 to 13.92 | 1.07 | 0.18 | 0.675 | F 64% |
| 130 | 13.74 to 14.01 | 1.09 | 0.22 | 0.673 | F 62% |
| 131 | 13.86 to 14.31 | 0.97 | 0.19 | 0.667 | F 49% |
| 132 | 14.00 to 14.42 | 0.90 | 0.21 | 0.663 | F 47% |
| 133 | 14.12 to 14.63 | 0.75 | 0.27 | 0.657 | F 46% |
| 134 | 14.23 to 14.67 | 0.65 | 0.35 | 0.653 | F 40% |
| 135 | 14.31 to 14.79 | 0.81 | 0.23 | 0.648 | F 43% |
| 136 | 14.39 to 14.88 | 0.84 | 0.15 | 0.643 | F 42% |
| 137 | 14.60 to 15.06 | 0.86 | 0.16 | 0.638 | F 44% |
| 138 | 14.72 to 15.10 | 0.80 | 0.22 | 0.634 | F 43% |
| 139 | 14.91 to 15.63 | 0.65 | 0.18 | 0.622 | F 43% |
| 140 | 15.19 to 15.76 | 0.71 | 0.17 | 0.616 | F 42% |
| 141 | 15.35 to 15.89 | 0.64 | 0.12 | 0.608 | F 39% |
| 142 | 15.64 to 16.15 | 0.41 | 0.29 | 0.597 | F 37% |
| 143 | 16.05 to 16.41 | 0.72 | 0.15 | 0.584 | F 53% |
| 144 | 16.26 to 16.53 | 0.74 | 0.14 | 0.580 | F 59% |
| 145 | 16.53 to 16.95 | 0.46 | 0.12 | 0.571 | F 44% |
| 146 | 16.68 to 17.12 | 0.47 | 0.10 | 0.562 | F 41% |
| 147 | 17.02 to 17.36 | 0.59 | 0.10 | 0.551 | F 47% |
| 148 | 17.17 to 17.70 | 0.60 | 0.07 | 0.545 | F 42% |
| 149 | 17.31 to 18.90 | 0.53 | 0.07 | 0.526 | O 60% |
| 150 | 17.41 to 19.34 | 0.38 | 0.05 | 0.510 | O 78% |

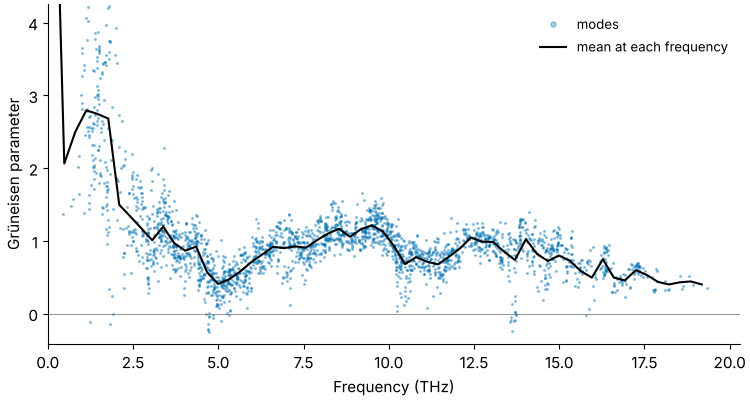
The volume Grüneisen parameters of 2,500 modes of F2 picked at random from the mesh, of which 26 lie outside the plot. A positive one softens as the crystal swells. Modes with a negative one hold 1.1% of the heat capacity at 300 K.

#### Expansion to first order

Warming at a fixed cell builds up a thermal pressure, positive in compression, whose slope with temperature is Σ c·γᵢ/V over the modes, where c is a mode's heat capacity. Letting the cell yield turns that into α = S·Σ c·γ/V. At 300 K, Cv = 2.5196 k per atom and V = 13.598 Å³ per atom, so Cv/V = 2.5582 MPa/K.

| Direction | γ, weighted by heat capacity | Thermal pressure's slope (MPa/K) | α (10⁻⁶/K) |
| --- | --- | --- | --- |
| xx | 1.069 | 2.735 | 14.09 |
| yy | 1.029 | 2.631 | 17.05 |
| zz | 0.970 | 2.480 | 23.74 |
| yz | 0.000 | 0.000 | 0.00 |
| xz | −0.031 | −0.080 | −5.14 |
| xy | 0.000 | 0.000 | 0.00 |

The first three add up to a volume coefficient of 54.9×10⁻⁶/K, and the shears are engineering strains. The tensor's principal values are 13.5, 17.0, 24.4×10⁻⁶/K. Zero-point motion alone swells the static cell by 1.06% in volume. The heat capacity at constant pressure adds T·V·α·C·α, which is 0.0422 k per atom at 300 K.

| T (K) | γ = αBV/Cv | α along a (10⁻⁶/K) | along b | along c | α volume | Volume over the static one (%) | Cp (J/(K mol of atoms)) |
| --- | --- | --- | --- | --- | --- | --- | --- |
| 30 | 2.244 | 8.31 | 1.97 | −0.24 | 10.40 | 1.073 | 1.790 |
| 40 | 1.904 | 10.97 | 2.70 | 0.28 | 14.38 | 1.085 | 2.918 |
| 50 | 1.673 | 12.88 | 3.39 | 1.01 | 17.76 | 1.101 | 4.103 |
| 75 | 1.366 | 16.00 | 5.30 | 3.20 | 24.99 | 1.155 | 7.080 |
| 100 | 1.226 | 18.03 | 7.48 | 5.40 | 31.34 | 1.225 | 9.899 |
| 125 | 1.151 | 19.50 | 9.57 | 7.38 | 36.81 | 1.311 | 12.409 |
| 150 | 1.104 | 20.61 | 11.39 | 9.04 | 41.35 | 1.409 | 14.541 |
| 200 | 1.053 | 22.10 | 14.12 | 11.48 | 47.94 | 1.633 | 17.740 |
| 250 | 1.026 | 23.00 | 15.89 | 13.06 | 52.14 | 1.884 | 19.864 |
| 300 | 1.011 | 23.57 | 17.05 | 14.09 | 54.89 | 2.152 | 21.300 |
| 350 | 1.001 | 23.95 | 17.84 | 14.79 | 56.73 | 2.432 | 22.304 |
| 400 | 0.994 | 24.21 | 18.39 | 15.27 | 58.02 | 2.719 | 23.034 |
| 450 | 0.990 | 24.40 | 18.78 | 15.62 | 58.95 | 3.011 | 23.586 |
| 500 | 0.986 | 24.53 | 19.08 | 15.88 | 59.64 | 3.308 | 24.016 |
| 600 | 0.982 | 24.72 | 19.48 | 16.24 | 60.57 | 3.909 | 24.651 |
| 700 | 0.979 | 24.83 | 19.73 | 16.45 | 61.15 | 4.518 | 25.107 |
| 800 | 0.977 | 24.90 | 19.89 | 16.60 | 61.53 | 5.131 | 25.462 |
| 900 | 0.976 | 24.96 | 20.01 | 16.70 | 61.80 | 5.748 | 25.757 |

Under 30 K the mesh is too coarse for the few modes that count. By 1000 K the strain from warming has passed 1.7% in the mean or 3% in one direction, and a theory of first order gives no value.

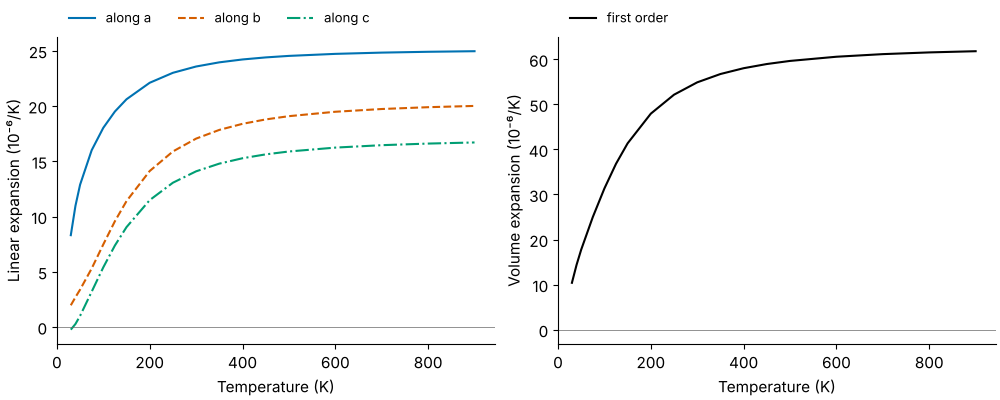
The coefficients of thermal expansion of F2, along the conventional cell's axes to first order (left) and of its volume (right). The first-order curves end before the strain from warming passes 1.7% in the mean or 3% in one direction.

#### The quasi-harmonic approximation over volume

At each of these volumes the cell's shape and the atoms were relaxed in the static potential, and the phonons were calculated again. Energies are in meV per atom, the static one being measured from the static minimum.

| Change (%) | Volume (Å³/atom) | Static energy | Static pressure (GPa) | Lowest mode (THz) | Mean (THz) | Phonons' free energy at 0 K | 300 K | 600 K | 900 K | In the fit |
| --- | --- | --- | --- | --- | --- | --- | --- | --- | --- | --- |
| −3.5 | 13.122 | 1.96 | 1.958 | 0.28 | 8.705 | 54.00 | 19.57 | −79.83 | −217.37 | no |
| −2.0 | 13.326 | 0.85 | 1.029 | 0.28 | 8.578 | 53.22 | 18.00 | −82.68 | −221.56 | no |
| −1.0 | 13.462 | 0.21 | 0.488 | 0.25 | 8.502 | 52.74 | 17.03 | −84.45 | −224.15 | no |
| 0.0 | 13.598 | 0.00 | 0.000 | 0.25 | 8.434 | 52.32 | 16.20 | −85.94 | −226.35 | no |
| 1.0 | 13.734 | 0.19 | −0.448 | 0.21 | 8.367 | 51.91 | 15.30 | −87.59 | −228.77 | no |
| 2.0 | 13.870 | 0.34 | −0.705 | 0.24 | 8.322 | 51.62 | 14.84 | −88.39 | −229.95 | no |
| 3.5 | 14.074 | 1.64 | −1.335 | 0.22 | 8.219 | 50.99 | 13.59 | −90.67 | −233.30 | no |
| 5.0 | 14.278 | 3.72 | −1.915 | 0.18 | 8.126 | 50.41 | 12.48 | −92.67 | −236.23 | no |
| 7.0 | 14.550 | 7.49 | −2.487 | 0.16i | 8.032 | 49.83 | 11.24 | −94.94 | −239.56 | no |
| 9.5 | 14.890 | 12.47 | −1.927 | 0.41i | 8.139 | 50.49 | 11.92 | −93.83 | −237.94 | no |

Modes that are imaginary or under 0.1 THz are left out of the sums, and take their entropy with them. So the fit uses the longest run of volumes round the static one in which a real lowest mode keeps a third of its frequency, the share that is left out changes by under 0.05%, the cell relaxed, and the results lie on smooth curves.

Fewer than five volumes remain, or the least free energy lies outside them even at 0 K, so this route gives no value.

#### Error bars

A repeat of F2 in a supercell of 1400 atoms had atoms that moved by 0.44 Å under one sign of the zz strain and 0.10 Å under the other, and so fell into another minimum, so it gives no value, and the results are sensitive to those settings.

No second calculation gave a value, so there is no error bar.

### The polymorph's values

| At 300 K | Value | Error bar | The bar covers |
| --- | --- | --- | --- |
| Volume expansion, first order (10⁻⁶/K) | 54.9 | not calculated | nothing |
| Grüneisen parameter, αBV/Cv | 1.01 | not calculated | nothing |
| Cp (J/(K mol of atoms)) | 21.30 | not calculated | nothing |
| Vibrational entropy (J/(K mol of atoms)) | 24.27 | not calculated | nothing |
| Static bulk modulus (GPa) | 47.1 | not calculated | nothing |
| Cp (J/(g K)) | 0.595 | not calculated | nothing |
| Debye temperature of the hot limit, from the mean square frequency (K) | 591 | not calculated | nothing |

The linear expansion of F2 at 300 K, to first order and in 10⁻⁶/K, is:

| Run | Along a | Along b | Along c | Least principal value | Middle | Greatest |
| --- | --- | --- | --- | --- | --- | --- |
| Main | 23.6 | 17.0 | 14.1 | 13.5 | 17.0 | 24.4 |

As a test, six supercells were drawn from the harmonic phonons' own distribution of displacements, with zero-point motion. This is the rms force that the harmonic constants miss in them, as a share of the whole, at the first of 100, 300 and 600 K where it passes 40%. The test's supercell is smaller than the phonons', and has harmonic constants of its own. A large share need not shift an element's mean frequency much.

| T (K) | All atoms of F2 | O | F | Mg | Sn |
| --- | --- | --- | --- | --- | --- |
| 600 | 49% | 62% | 42% | 43% | 59% |

No bar covers anharmonicity beyond the quasi-harmonic level or the functional's error. A repeat of F2 in a supercell of 1400 atoms had atoms that moved by 0.44 Å under one sign of the zz strain and 0.10 Å under the other, and so fell into another minimum, so it gives no value, and the results are sensitive to those settings. For F2 the route over volume gave too little to compare with, so the expansion's bar lacks the two theories' difference, which may be its largest part. In F2 49% of the rms force at 600 K isn't harmonic, so its values at that temperature and above are rough. No separate long-range electric term is added to the phonons, so the splitting of longitudinal from transverse optical modes is missing at Γ and rough near it. Values above room temperature assume that the phase survives.

## Thermal conductivity of the lattice of polymorph F2

The phonons here are calculated in the learned interatomic potential that was used for the structure search.

Phonons carry heat in two ways. Each mode travels as a particle until it is scattered, which gives κ = Σ c·v·v·τ/V from its heat capacity c, group velocity v and lifetime τ. Where branches lie closer together than their widths, heat also passes between them like a wave. That second part, the coherence, comes from the terms of the Green–Kubo formula that join two different branches at one wave vector, each weighted by a Lorentzian of their difference in frequency with the sum of their widths. It is negligible in simple crystals, but its share grows with temperature, and it can dominate in large or soft cells. Both need the modes' widths, and so the cubic part of the energy.

Polymorph F2's values are those of ordering F2-1 (Pc, 50 atoms) alone. It stands for 100% of the weight at 300 K, which is its own and that of any other orderings that weren't calculated and are assigned to it. It is periodic, so disorder among the sites isn't included.

### Polymorph F2

The structure (50 atoms in the primitive cell) is at rest in the potential, and its harmonic constants come from a supercell of 3000 atoms.

#### How anharmonic it is

Six supercells were drawn at each temperature from the harmonic phonons' own distribution of displacements, with zero-point motion and without modes under 0.3 THz. The measure is the rms of the force that the harmonic constants miss, over the rms of the whole force. The test's supercell is smaller than the phonons', and has harmonic constants of its own. Perturbation theory is taken here to be rough where that passes 0.4.

| T (K) | All atoms | O | F | Mg | Sn |
| --- | --- | --- | --- | --- | --- |
| 100 | 0.230 | 0.181 | 0.233 | 0.239 | 0.235 |
| 300 | 0.314 | 0.309 | 0.301 | 0.323 | 0.335 |
| 600 | 0.488 | 0.623 | 0.425 | 0.428 | 0.587 |

#### Third-order force constants

Each atom of the primitive cell was moved by ±0.03 Å along each axis, together with each atom within 5.18 Å of it, in a supercell of 200 atoms. That took 78,120 supercells. From the force F on a third atom, Φ = −[F(+,+) − F(+,−) − F(−,+) + F(−,−)]/(4h²), where h is the step. The constants were kept for the 45,686 ordered sets of three atoms, the first in the primitive cell, that all lie within that range of one another. They should not depend on the order of the three, and averaging over the orders changed them by 1.70%. They should also sum to zero over any one atom, since moving the whole crystal costs nothing. The cut-off breaks that rule slightly, and restoring it changed them by 1.52%.

#### Widths

A mode decays into two others, or merges with one, at a rate given by the golden rule, and its width is that rate over 2π. The sum runs over a mesh of 84 wave vectors, of which 33 are distinct, with tetrahedra for the conservation of energy. Natural isotopes add a width that doesn't depend on temperature. Widths here are full widths in THz, and a lifetime is τ = 1/(2π × width). These are the optical modes at Γ. The rule fails for a mode that is wider than its frequency, and overstates the isotopes' width in a flat branch. No separate long-range electric term is added to the phonons, so the splitting of longitudinal from transverse optical modes is missing at Γ and rough near it.

| Mode | THz | Width at 100 K | 300 K | 600 K | From isotopes | Lifetime at 300 K (ps) |
| --- | --- | --- | --- | --- | --- | --- |
| 4 | 1.00 | 0.1139 | 0.3872 | 0.7872 | 0.0001 | 0.411 |
| 5 | 1.05 | 0.0295 | 0.1104 | 0.2286 | 0.0000 | 1.44 |
| 6 | 1.10 | 0.0729 | 0.2506 | 0.5103 | 0.0000 | 0.635 |
| 7 | 1.31 | 0.0264 | 0.0933 | 0.1909 | 0.0003 | 1.70 |
| 8 | 1.37 | 0.0108 | 0.0404 | 0.0835 | 0.0007 | 3.87 |
| 9 | 1.51 | 0.0243 | 0.0906 | 0.1871 | 0.0004 | 1.75 |
| 10 | 1.64 | 0.0268 | 0.0933 | 0.1906 | 0.0007 | 1.69 |
| 11 | 1.68 | 0.0449 | 0.1638 | 0.3376 | 0.0010 | 0.966 |
| 12 | 1.73 | 0.0270 | 0.1061 | 0.2214 | 0.0012 | 1.48 |
| 13 | 1.95 | 0.0139 | 0.0581 | 0.1227 | 0.0004 | 2.72 |
| 14 | 2.09 | 0.0516 | 0.1799 | 0.3690 | 0.0004 | 0.883 |
| 15 | 2.36 | 0.0370 | 0.1265 | 0.2584 | 0.0003 | 1.26 |
| 16 | 2.54 | 0.2773 | 0.8716 | 1.7564 | 0.0002 | 0.183 |
| 17 | 2.61 | 0.0377 | 0.1406 | 0.2909 | 0.0004 | 1.13 |
| 18 | 2.63 | 0.0388 | 0.1329 | 0.2715 | 0.0002 | 1.20 |
| 19 | 2.70 | 0.0599 | 0.2034 | 0.4159 | 0.0002 | 0.782 |
| 20 | 3.01 | 0.0333 | 0.1272 | 0.2637 | 0.0004 | 1.25 |
| 21 | 3.06 | 0.0359 | 0.1375 | 0.2852 | 0.0005 | 1.15 |
| 22 | 3.17 | 0.0805 | 0.2653 | 0.5394 | 0.0009 | 0.598 |
| 23 | 3.29 | 0.1752 | 0.5485 | 1.1065 | 0.0005 | 0.290 |
| 24 | 3.36 | 0.0683 | 0.2435 | 0.5008 | 0.0003 | 0.653 |
| 25 | 3.44 | 0.0306 | 0.1235 | 0.2601 | 0.0011 | 1.28 |
| 26 | 3.52 | 0.0503 | 0.1751 | 0.3609 | 0.0018 | 0.900 |
| 27 | 3.65 | 0.0227 | 0.0959 | 0.2034 | 0.0016 | 1.63 |
| 28 | 3.67 | 0.0509 | 0.1906 | 0.3949 | 0.0007 | 0.832 |
| 29 | 3.70 | 0.0184 | 0.0725 | 0.1523 | 0.0044 | 2.07 |
| 30 | 3.79 | 0.0328 | 0.1200 | 0.2475 | 0.0025 | 1.30 |
| 31 | 3.83 | 0.0977 | 0.3173 | 0.6463 | 0.0006 | 0.501 |
| 32 | 3.84 | 0.0266 | 0.1086 | 0.2297 | 0.0010 | 1.45 |
| 33 | 4.01 | 0.0389 | 0.1518 | 0.3172 | 0.0002 | 1.05 |
| 34 | 4.06 | 0.0677 | 0.2333 | 0.4785 | 0.0005 | 0.681 |
| 35 | 4.18 | 0.0267 | 0.1249 | 0.2681 | 0.0005 | 1.27 |
| 36 | 4.29 | 0.0627 | 0.2089 | 0.4264 | 0.0001 | 0.761 |
| 37 | 4.35 | 0.0449 | 0.1936 | 0.4104 | 0.0001 | 0.822 |
| 38 | 4.41 | 0.0341 | 0.1626 | 0.3513 | 0.0008 | 0.974 |
| 39 | 4.57 | 0.0503 | 0.1771 | 0.3657 | 0.0003 | 0.897 |
| 40 | 4.70 | 0.0311 | 0.1351 | 0.2874 | 0.0003 | 1.18 |
| 41 | 4.71 | 0.0822 | 0.2778 | 0.5698 | 0.0033 | 0.566 |
| 42 | 4.94 | 0.0445 | 0.1431 | 0.2918 | 0.0028 | 1.09 |
| 43 | 5.04 | 0.0578 | 0.2273 | 0.4766 | 0.0009 | 0.697 |
| 44 | 5.05 | 0.0414 | 0.1646 | 0.3476 | 0.0017 | 0.957 |
| 45 | 5.06 | 0.0951 | 0.3097 | 0.6323 | 0.0023 | 0.510 |
| 46 | 5.21 | 0.0422 | 0.1825 | 0.3864 | 0.0009 | 0.868 |
| 47 | 5.43 | 0.0537 | 0.2288 | 0.4840 | 0.0011 | 0.692 |
| 48 | 5.59 | 0.0902 | 0.3217 | 0.6634 | 0.0006 | 0.494 |
| 49 | 5.71 | 0.0473 | 0.2147 | 0.4585 | 0.0011 | 0.738 |
| 50 | 5.72 | 0.0555 | 0.2045 | 0.4253 | 0.0004 | 0.777 |
| 51 | 5.86 | 0.0623 | 0.2367 | 0.4930 | 0.0004 | 0.671 |
| 52 | 5.94 | 0.0337 | 0.1648 | 0.3566 | 0.0013 | 0.958 |
| 53 | 6.02 | 0.0749 | 0.2681 | 0.5557 | 0.0004 | 0.593 |
| 54 | 6.15 | 0.0618 | 0.2881 | 0.6182 | 0.0003 | 0.552 |
| 55 | 6.25 | 0.0421 | 0.1711 | 0.3599 | 0.0003 | 0.928 |
| 56 | 6.27 | 0.0436 | 0.1743 | 0.3679 | 0.0012 | 0.907 |
| 57 | 6.37 | 0.0669 | 0.2588 | 0.5438 | 0.0006 | 0.614 |
| 58 | 6.57 | 0.0593 | 0.2489 | 0.5297 | 0.0011 | 0.637 |
| 59 | 6.77 | 0.0693 | 0.2754 | 0.5803 | 0.0001 | 0.578 |
| 60 | 6.93 | 0.1389 | 0.4937 | 1.0264 | 0.0040 | 0.320 |
| 61 | 7.03 | 0.0549 | 0.2246 | 0.4775 | 0.0002 | 0.708 |
| 62 | 7.04 | 0.0591 | 0.2447 | 0.5206 | 0.0003 | 0.649 |
| 63 | 7.12 | 0.0884 | 0.3379 | 0.7075 | 0.0003 | 0.471 |
| 64 | 7.17 | 0.0744 | 0.3268 | 0.6980 | 0.0018 | 0.484 |
| 65 | 7.30 | 0.0687 | 0.2621 | 0.5495 | 0.0003 | 0.607 |
| 66 | 7.32 | 0.0656 | 0.2484 | 0.5216 | 0.0005 | 0.640 |
| 67 | 7.45 | 0.0647 | 0.2386 | 0.4991 | 0.0035 | 0.658 |
| 68 | 7.49 | 0.0918 | 0.3303 | 0.6873 | 0.0004 | 0.481 |
| 69 | 7.54 | 0.0926 | 0.3511 | 0.7353 | 0.0011 | 0.452 |
| 70 | 7.65 | 0.1296 | 0.5227 | 1.0991 | 0.0005 | 0.304 |
| 71 | 7.67 | 0.0744 | 0.2835 | 0.5943 | 0.0037 | 0.554 |
| 72 | 7.81 | 0.1041 | 0.3516 | 0.7220 | 0.0007 | 0.452 |
| 73 | 7.90 | 0.0849 | 0.3505 | 0.7425 | 0.0013 | 0.452 |
| 74 | 8.14 | 0.1316 | 0.4369 | 0.8953 | 0.0046 | 0.360 |
| 75 | 8.20 | 0.0896 | 0.3362 | 0.7040 | 0.0011 | 0.472 |
| 76 | 8.24 | 0.1021 | 0.3187 | 0.6490 | 0.0025 | 0.496 |
| 77 | 8.25 | 0.0714 | 0.2677 | 0.5606 | 0.0013 | 0.592 |
| 78 | 8.38 | 0.0731 | 0.2741 | 0.5729 | 0.0056 | 0.569 |
| 79 | 8.55 | 0.0747 | 0.2295 | 0.4692 | 0.0026 | 0.686 |
| 80 | 8.70 | 0.0975 | 0.3200 | 0.6579 | 0.0006 | 0.497 |
| 81 | 8.90 | 0.1037 | 0.3713 | 0.7753 | 0.0021 | 0.426 |
| 82 | 8.90 | 0.1790 | 0.5373 | 1.0873 | 0.0024 | 0.295 |
| 83 | 9.17 | 0.1438 | 0.4524 | 0.9229 | 0.0013 | 0.351 |
| 84 | 9.18 | 0.1677 | 0.5223 | 1.0602 | 0.0020 | 0.304 |
| 85 | 9.32 | 0.1282 | 0.3981 | 0.8088 | 0.0026 | 0.397 |
| 86 | 9.36 | 0.1386 | 0.4346 | 0.8844 | 0.0034 | 0.363 |
| 87 | 9.47 | 0.1077 | 0.3342 | 0.6807 | 0.0048 | 0.469 |
| 88 | 9.53 | 0.1788 | 0.5559 | 1.1271 | 0.0017 | 0.285 |
| 89 | 9.56 | 0.0672 | 0.2125 | 0.4347 | 0.0044 | 0.734 |
| 90 | 9.69 | 0.1129 | 0.3446 | 0.7014 | 0.0016 | 0.460 |
| 91 | 9.73 | 0.1225 | 0.3773 | 0.7666 | 0.0034 | 0.418 |
| 92 | 9.77 | 0.1107 | 0.3359 | 0.6818 | 0.0026 | 0.470 |
| 93 | 9.87 | 0.1201 | 0.3519 | 0.7098 | 0.0016 | 0.450 |
| 94 | 9.89 | 0.1079 | 0.3390 | 0.6934 | 0.0031 | 0.465 |
| 95 | 10.02 | 0.1293 | 0.4105 | 0.8418 | 0.0031 | 0.385 |
| 96 | 10.08 | 0.1153 | 0.3557 | 0.7247 | 0.0025 | 0.444 |
| 97 | 10.13 | 0.1163 | 0.3328 | 0.6693 | 0.0025 | 0.475 |
| 98 | 10.26 | 0.1119 | 0.3233 | 0.6511 | 0.0011 | 0.491 |
| 99 | 10.31 | 0.1257 | 0.3600 | 0.7230 | 0.0079 | 0.433 |
| 100 | 10.34 | 0.1446 | 0.4103 | 0.8248 | 0.0061 | 0.382 |
| 101 | 10.39 | 0.1577 | 0.4648 | 0.9361 | 0.0012 | 0.342 |
| 102 | 10.83 | 0.1241 | 0.3202 | 0.6339 | 0.0069 | 0.487 |
| 103 | 10.97 | 0.1710 | 0.4451 | 0.8827 | 0.0036 | 0.355 |
| 104 | 11.05 | 0.1048 | 0.2747 | 0.5445 | 0.0040 | 0.571 |
| 105 | 11.10 | 0.2601 | 0.6833 | 1.3520 | 0.0057 | 0.231 |
| 106 | 11.14 | 0.1230 | 0.3151 | 0.6225 | 0.0056 | 0.496 |
| 107 | 11.25 | 0.1523 | 0.3900 | 0.7711 | 0.0078 | 0.400 |
| 108 | 11.27 | 0.1608 | 0.4270 | 0.8489 | 0.0126 | 0.362 |
| 109 | 11.41 | 0.2273 | 0.5691 | 1.1187 | 0.0018 | 0.279 |
| 110 | 11.52 | 0.1976 | 0.4750 | 0.9289 | 0.0051 | 0.332 |
| 111 | 11.58 | 0.2305 | 0.6024 | 1.1932 | 0.0046 | 0.262 |
| 112 | 11.64 | 0.1402 | 0.3360 | 0.6560 | 0.0037 | 0.469 |
| 113 | 11.65 | 0.1699 | 0.4281 | 0.8445 | 0.0146 | 0.359 |
| 114 | 11.75 | 0.2234 | 0.5396 | 1.0560 | 0.0244 | 0.282 |
| 115 | 11.88 | 0.2236 | 0.5442 | 1.0665 | 0.0075 | 0.288 |
| 116 | 11.98 | 0.1399 | 0.3538 | 0.6978 | 0.0156 | 0.431 |
| 117 | 12.02 | 0.2817 | 0.6459 | 1.2524 | 0.0147 | 0.241 |
| 118 | 12.04 | 0.2441 | 0.5826 | 1.1387 | 0.0162 | 0.266 |
| 119 | 12.35 | 0.1994 | 0.4554 | 0.8831 | 0.0052 | 0.346 |
| 120 | 12.48 | 0.2743 | 0.6182 | 1.1948 | 0.0046 | 0.256 |
| 121 | 12.64 | 0.2487 | 0.5643 | 1.0916 | 0.0121 | 0.276 |
| 122 | 12.90 | 0.2419 | 0.5351 | 1.0310 | 0.0106 | 0.292 |
| 123 | 12.93 | 0.1934 | 0.4419 | 0.8571 | 0.0113 | 0.351 |
| 124 | 13.27 | 0.2219 | 0.5854 | 1.1664 | 0.0028 | 0.271 |
| 125 | 13.31 | 0.2067 | 0.5376 | 1.0688 | 0.0057 | 0.293 |
| 126 | 13.37 | 0.2615 | 0.5953 | 1.1516 | 0.0053 | 0.265 |
| 127 | 13.46 | 0.2108 | 0.4694 | 0.9053 | 0.0030 | 0.337 |
| 128 | 13.52 | 0.2569 | 0.6265 | 1.2300 | 0.0016 | 0.253 |
| 129 | 13.57 | 0.1798 | 0.4700 | 0.9342 | 0.0034 | 0.336 |
| 130 | 13.65 | 0.1896 | 0.4420 | 0.8590 | 0.0098 | 0.352 |
| 131 | 13.87 | 0.2050 | 0.5601 | 1.1218 | 0.0176 | 0.275 |
| 132 | 13.89 | 0.1730 | 0.3970 | 0.7692 | 0.0134 | 0.388 |
| 133 | 14.15 | 0.2350 | 0.4786 | 0.9073 | 0.0070 | 0.328 |
| 134 | 14.16 | 0.1603 | 0.3599 | 0.6942 | 0.0059 | 0.435 |
| 135 | 14.25 | 0.2844 | 0.5919 | 1.1261 | 0.0172 | 0.261 |
| 136 | 14.37 | 0.2879 | 0.6505 | 1.2586 | 0.0059 | 0.242 |
| 137 | 14.63 | 0.3145 | 0.6399 | 1.2112 | 0.0364 | 0.235 |
| 138 | 14.72 | 0.3281 | 0.6825 | 1.2979 | 0.0108 | 0.230 |
| 139 | 14.96 | 0.2422 | 0.5291 | 1.0142 | 0.0082 | 0.296 |
| 140 | 15.34 | 0.2130 | 0.4289 | 0.8096 | 0.0134 | 0.360 |
| 141 | 15.51 | 0.2337 | 0.4823 | 0.9141 | 0.0068 | 0.325 |
| 142 | 15.54 | 0.2399 | 0.5760 | 1.1273 | 0.0045 | 0.274 |
| 143 | 16.05 | 0.2764 | 0.5490 | 1.0314 | 0.0084 | 0.286 |
| 144 | 16.43 | 0.2288 | 0.4395 | 0.8205 | 0.0138 | 0.351 |
| 145 | 16.51 | 0.3521 | 0.6493 | 1.2024 | 0.0000 | 0.245 |
| 146 | 17.06 | 0.2509 | 0.4577 | 0.8443 | 0.0100 | 0.340 |
| 147 | 17.09 | 0.2709 | 0.4827 | 0.8865 | 0.0127 | 0.321 |
| 148 | 17.43 | 0.2765 | 0.4980 | 0.9154 | 0.0231 | 0.305 |
| 149 | 17.76 | 0.3777 | 0.7850 | 1.4794 | 0.0030 | 0.202 |
| 150 | 19.10 | 0.3986 | 0.7525 | 1.3882 | 0.0040 | 0.210 |

Over the whole mesh at 300 K, with the branches numbered by frequency and the means weighted by heat capacity:

| Branch | Mean THz | Heat capacity (kJ/(m³ K)) | Mean speed (km/s) | Mean width (THz) | Particle conductivity (mW/(m K)) |
| --- | --- | --- | --- | --- | --- |
| 1 | 1.06 | 20.0 | 1.024 | 0.0484 | 94.2 |
| 2 | 1.16 | 20.0 | 0.969 | 0.0500 | 61.8 |
| 3 | 1.31 | 20.0 | 0.712 | 0.0775 | 17.8 |
| 4 | 1.36 | 20.2 | 0.517 | 0.0973 | 7.7 |
| 5 | 1.49 | 20.2 | 0.572 | 0.0826 | 6.7 |
| 6 | 1.56 | 20.2 | 0.485 | 0.0756 | 4.5 |
| 7 | 1.66 | 20.2 | 0.488 | 0.1188 | 3.9 |
| 8 | 1.71 | 20.2 | 0.508 | 0.1187 | 4.3 |
| 9 | 1.97 | 20.1 | 1.158 | 0.1168 | 14.5 |
| 10 | 2.06 | 20.1 | 1.060 | 0.1494 | 8.8 |
| 11 | 2.17 | 20.1 | 1.011 | 0.1496 | 10.6 |
| 12 | 2.27 | 20.1 | 0.682 | 0.1234 | 5.3 |
| 13 | 2.42 | 20.1 | 1.085 | 0.1332 | 28.7 |
| 14 | 2.52 | 20.0 | 0.913 | 0.1288 | 11.6 |
| 15 | 2.67 | 20.0 | 0.686 | 0.2181 | 5.9 |
| 16 | 2.75 | 20.0 | 0.639 | 0.2171 | 4.2 |
| 17 | 2.86 | 20.0 | 0.679 | 0.1559 | 4.3 |
| 18 | 2.93 | 19.9 | 0.604 | 0.2118 | 3.0 |
| 19 | 3.03 | 19.9 | 0.730 | 0.2638 | 4.0 |
| 20 | 3.12 | 19.9 | 0.612 | 0.1842 | 3.0 |
| 21 | 3.23 | 19.9 | 0.565 | 0.1693 | 2.7 |
| 22 | 3.29 | 19.8 | 0.592 | 0.2049 | 2.5 |
| 23 | 3.38 | 19.8 | 0.512 | 0.2167 | 2.4 |
| 24 | 3.45 | 19.8 | 0.445 | 0.1937 | 1.7 |
| 25 | 3.53 | 19.8 | 0.522 | 0.2004 | 2.7 |
| 26 | 3.61 | 19.8 | 0.473 | 0.1938 | 1.5 |
| 27 | 3.68 | 19.7 | 0.439 | 0.1814 | 2.0 |
| 28 | 3.75 | 19.7 | 0.642 | 0.1655 | 3.2 |
| 29 | 3.83 | 19.7 | 0.626 | 0.1575 | 3.7 |
| 30 | 3.91 | 19.7 | 0.661 | 0.1659 | 4.0 |
| 31 | 4.02 | 19.6 | 0.726 | 0.1917 | 3.7 |
| 32 | 4.10 | 19.6 | 0.708 | 0.1799 | 3.7 |
| 33 | 4.19 | 19.6 | 0.595 | 0.1842 | 2.6 |
| 34 | 4.27 | 19.5 | 0.552 | 0.2052 | 2.0 |
| 35 | 4.40 | 19.5 | 0.543 | 0.2054 | 1.8 |
| 36 | 4.46 | 19.5 | 0.554 | 0.2100 | 1.9 |
| 37 | 4.54 | 19.4 | 0.564 | 0.1844 | 2.5 |
| 38 | 4.60 | 19.4 | 0.523 | 0.1821 | 2.1 |
| 39 | 4.68 | 19.4 | 0.589 | 0.1879 | 3.0 |
| 40 | 4.76 | 19.4 | 0.582 | 0.2049 | 3.6 |
| 41 | 4.84 | 19.3 | 0.470 | 0.2019 | 1.9 |
| 42 | 4.95 | 19.3 | 0.552 | 0.1832 | 2.1 |
| 43 | 5.03 | 19.2 | 0.422 | 0.1970 | 1.1 |
| 44 | 5.11 | 19.2 | 0.422 | 0.2221 | 1.2 |
| 45 | 5.18 | 19.2 | 0.334 | 0.2370 | 0.6 |
| 46 | 5.26 | 19.2 | 0.366 | 0.2017 | 1.0 |
| 47 | 5.36 | 19.1 | 0.416 | 0.2003 | 1.3 |
| 48 | 5.43 | 19.1 | 0.499 | 0.1928 | 1.8 |
| 49 | 5.51 | 19.0 | 0.611 | 0.2146 | 2.7 |
| 50 | 5.59 | 19.0 | 0.423 | 0.2133 | 1.2 |
| 51 | 5.70 | 19.0 | 0.615 | 0.1987 | 2.5 |
| 52 | 5.81 | 18.9 | 0.473 | 0.2139 | 1.3 |
| 53 | 5.94 | 18.8 | 0.543 | 0.2302 | 2.0 |
| 54 | 6.01 | 18.8 | 0.619 | 0.2159 | 2.4 |
| 55 | 6.16 | 18.7 | 0.591 | 0.2339 | 1.8 |
| 56 | 6.28 | 18.7 | 0.671 | 0.2388 | 2.4 |
| 57 | 6.39 | 18.6 | 0.574 | 0.2416 | 2.1 |
| 58 | 6.51 | 18.6 | 0.387 | 0.2714 | 0.8 |
| 59 | 6.65 | 18.5 | 0.570 | 0.2990 | 1.4 |
| 60 | 6.75 | 18.4 | 0.492 | 0.3207 | 1.2 |
| 61 | 6.85 | 18.4 | 0.529 | 0.3439 | 1.2 |
| 62 | 6.95 | 18.3 | 0.499 | 0.3087 | 1.1 |
| 63 | 7.07 | 18.3 | 0.413 | 0.3297 | 0.7 |
| 64 | 7.15 | 18.2 | 0.473 | 0.2893 | 1.2 |
| 65 | 7.24 | 18.2 | 0.569 | 0.2713 | 1.7 |
| 66 | 7.33 | 18.1 | 0.428 | 0.2543 | 0.9 |
| 67 | 7.46 | 18.1 | 0.492 | 0.2702 | 1.1 |
| 68 | 7.55 | 18.0 | 0.520 | 0.2954 | 1.2 |
| 69 | 7.65 | 17.9 | 0.375 | 0.3090 | 0.6 |
| 70 | 7.73 | 17.9 | 0.509 | 0.3189 | 1.2 |
| 71 | 7.83 | 17.8 | 0.527 | 0.3294 | 1.0 |
| 72 | 7.91 | 17.8 | 0.328 | 0.3217 | 0.5 |
| 73 | 8.05 | 17.7 | 0.407 | 0.3107 | 0.7 |
| 74 | 8.12 | 17.7 | 0.326 | 0.3351 | 0.4 |
| 75 | 8.19 | 17.6 | 0.415 | 0.3349 | 0.6 |
| 76 | 8.27 | 17.6 | 0.364 | 0.3524 | 0.5 |
| 77 | 8.40 | 17.5 | 0.388 | 0.3717 | 0.5 |
| 78 | 8.48 | 17.5 | 0.420 | 0.3916 | 0.6 |
| 79 | 8.59 | 17.4 | 0.471 | 0.3607 | 0.7 |
| 80 | 8.67 | 17.3 | 0.516 | 0.3639 | 0.8 |
| 81 | 8.85 | 17.2 | 0.578 | 0.3514 | 1.0 |
| 82 | 8.96 | 17.2 | 0.415 | 0.3467 | 0.6 |
| 83 | 9.06 | 17.1 | 0.568 | 0.3167 | 1.2 |
| 84 | 9.17 | 17.0 | 0.430 | 0.3512 | 0.6 |
| 85 | 9.26 | 17.0 | 0.470 | 0.3624 | 0.9 |
| 86 | 9.35 | 16.9 | 0.375 | 0.3807 | 0.4 |
| 87 | 9.44 | 16.9 | 0.411 | 0.3905 | 0.6 |
| 88 | 9.51 | 16.8 | 0.372 | 0.4090 | 0.4 |
| 89 | 9.58 | 16.8 | 0.399 | 0.3881 | 0.5 |
| 90 | 9.66 | 16.7 | 0.412 | 0.3931 | 0.5 |
| 91 | 9.75 | 16.6 | 0.352 | 0.3903 | 0.4 |
| 92 | 9.82 | 16.6 | 0.395 | 0.4091 | 0.4 |
| 93 | 9.91 | 16.5 | 0.380 | 0.4072 | 0.4 |
| 94 | 9.97 | 16.5 | 0.365 | 0.3939 | 0.4 |
| 95 | 10.06 | 16.4 | 0.377 | 0.4064 | 0.4 |
| 96 | 10.13 | 16.4 | 0.389 | 0.3969 | 0.4 |
| 97 | 10.22 | 16.3 | 0.380 | 0.3835 | 0.4 |
| 98 | 10.30 | 16.3 | 0.316 | 0.4176 | 0.3 |
| 99 | 10.37 | 16.2 | 0.443 | 0.3913 | 0.6 |
| 100 | 10.44 | 16.2 | 0.438 | 0.3917 | 0.6 |
| 101 | 10.54 | 16.1 | 0.535 | 0.3661 | 1.1 |
| 102 | 10.63 | 16.0 | 0.398 | 0.3803 | 0.5 |
| 103 | 10.75 | 16.0 | 0.516 | 0.4201 | 0.8 |
| 104 | 10.84 | 15.9 | 0.535 | 0.4146 | 0.8 |
| 105 | 10.99 | 15.8 | 0.466 | 0.4865 | 0.5 |
| 106 | 11.07 | 15.7 | 0.517 | 0.4841 | 0.6 |
| 107 | 11.16 | 15.7 | 0.430 | 0.5453 | 0.4 |
| 108 | 11.25 | 15.6 | 0.429 | 0.5594 | 0.4 |
| 109 | 11.34 | 15.5 | 0.508 | 0.5363 | 0.6 |
| 110 | 11.40 | 15.5 | 0.421 | 0.5320 | 0.4 |
| 111 | 11.49 | 15.4 | 0.434 | 0.5234 | 0.4 |
| 112 | 11.60 | 15.4 | 0.513 | 0.4817 | 0.7 |
| 113 | 11.73 | 15.3 | 0.439 | 0.5306 | 0.4 |
| 114 | 11.82 | 15.2 | 0.412 | 0.5375 | 0.3 |
| 115 | 11.94 | 15.1 | 0.407 | 0.5272 | 0.4 |
| 116 | 12.02 | 15.1 | 0.290 | 0.5139 | 0.2 |
| 117 | 12.27 | 14.9 | 0.504 | 0.5074 | 0.5 |
| 118 | 12.33 | 14.8 | 0.429 | 0.5096 | 0.4 |
| 119 | 12.59 | 14.6 | 0.513 | 0.5106 | 0.5 |
| 120 | 12.69 | 14.6 | 0.458 | 0.5231 | 0.5 |
| 121 | 12.78 | 14.5 | 0.389 | 0.5087 | 0.3 |
| 122 | 12.92 | 14.4 | 0.490 | 0.5051 | 0.5 |
| 123 | 13.07 | 14.3 | 0.503 | 0.4937 | 0.5 |
| 124 | 13.17 | 14.2 | 0.469 | 0.5049 | 0.4 |
| 125 | 13.30 | 14.1 | 0.341 | 0.5225 | 0.2 |
| 126 | 13.44 | 14.0 | 0.522 | 0.4938 | 0.6 |
| 127 | 13.59 | 13.9 | 0.470 | 0.5535 | 0.4 |
| 128 | 13.71 | 13.8 | 0.470 | 0.5437 | 0.4 |
| 129 | 13.84 | 13.7 | 0.315 | 0.4990 | 0.2 |
| 130 | 13.91 | 13.7 | 0.367 | 0.5013 | 0.2 |
| 131 | 14.07 | 13.5 | 0.517 | 0.5121 | 0.5 |
| 132 | 14.17 | 13.5 | 0.603 | 0.5267 | 0.7 |
| 133 | 14.32 | 13.3 | 0.576 | 0.5280 | 0.6 |
| 134 | 14.43 | 13.3 | 0.574 | 0.5658 | 0.5 |
| 135 | 14.58 | 13.1 | 0.591 | 0.5966 | 0.5 |
| 136 | 14.70 | 13.1 | 0.595 | 0.5805 | 0.7 |
| 137 | 14.83 | 13.0 | 0.520 | 0.5831 | 0.4 |
| 138 | 14.96 | 12.9 | 0.533 | 0.5573 | 0.4 |
| 139 | 15.26 | 12.6 | 0.821 | 0.5867 | 0.9 |
| 140 | 15.43 | 12.5 | 0.769 | 0.6234 | 0.8 |
| 141 | 15.65 | 12.3 | 0.714 | 0.6250 | 0.7 |
| 142 | 15.94 | 12.1 | 0.629 | 0.6082 | 0.6 |
| 143 | 16.29 | 11.9 | 0.782 | 0.6469 | 1.1 |
| 144 | 16.40 | 11.8 | 0.377 | 0.5572 | 0.2 |
| 145 | 16.66 | 11.6 | 0.719 | 0.6272 | 0.9 |
| 146 | 16.90 | 11.4 | 0.863 | 0.6547 | 0.9 |
| 147 | 17.19 | 11.2 | 0.545 | 0.6394 | 0.4 |
| 148 | 17.37 | 11.1 | 0.707 | 0.6632 | 1.0 |
| 149 | 17.89 | 10.7 | 1.849 | 0.8031 | 3.3 |
| 150 | 18.33 | 10.4 | 1.931 | 0.7372 | 3.2 |

The heat capacity comes to 2.56 MJ/(m³ K), and the last column to 0.451 W/(m K). The mean mode moves at 0.55 km/s and has a width of 0.32 THz, against a mean spacing between branches of 19.34/150 = 0.13 THz. Weighted by the particle conductivity, the median speed is 1.39 km/s, the median lifetime 1.7 ps and the median mean free path 2.3 nm.

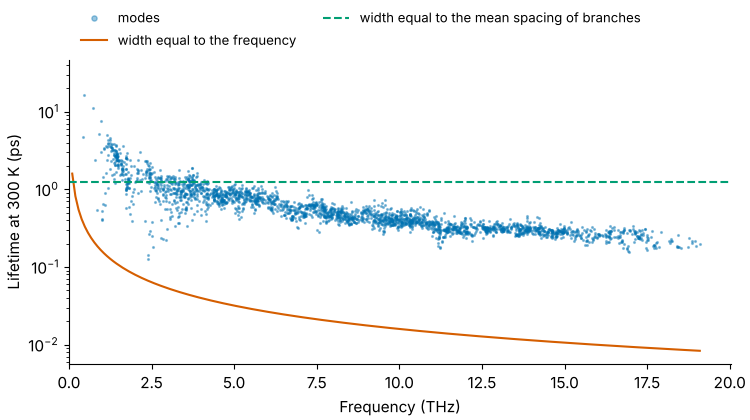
The lifetimes at 300 K of 2,500 modes of F2, picked at random from the mesh's distinct wave vectors. Modes below the dashed line overlap their neighbours, as do some above it where branches crowd. Below the solid line a mode would hardly oscillate, and none of those drawn lies there.

#### The conductivity

Conductivities are in W/(m K). x, y and z are the Cartesian axes in which the conventional cell's unit vectors are a = (0.032, 0.000, 1.000), b = (0.000, 1.000, 0.000), c = (−1.000, 0.000, −0.001).

| T (K) | xx | yy | zz | yz | xz | xy | Mean as particles | Mean between branches | Mean in total | Width ÷ frequency, capped at 100%, mean by heat capacity |
| --- | --- | --- | --- | --- | --- | --- | --- | --- | --- | --- |
| 50 | 5.286 | 2.388 | 1.160 | 0.000 | 0.310 | 0.000 | 2.882 | 0.063 | 2.945 | 0.7% |
| 100 | 2.946 | 1.235 | 0.656 | 0.000 | 0.120 | 0.000 | 1.365 | 0.248 | 1.613 | 1.4% |
| 150 | 2.288 | 1.071 | 0.615 | 0.000 | 0.073 | 0.000 | 0.896 | 0.429 | 1.325 | 2.2% |
| 200 | 2.014 | 1.042 | 0.640 | 0.000 | 0.048 | 0.000 | 0.671 | 0.561 | 1.232 | 3.0% |
| 300 | 1.760 | 1.032 | 0.696 | 0.000 | 0.023 | 0.000 | 0.451 | 0.711 | 1.162 | 4.5% |
| 400 | 1.621 | 1.021 | 0.732 | 0.000 | 0.010 | 0.000 | 0.341 | 0.783 | 1.124 | 6.0% |
| 500 | 1.525 | 1.007 | 0.754 | 0.000 | 0.002 | 0.000 | 0.274 | 0.821 | 1.095 | 7.5% |
| 600 | 1.453 | 0.992 | 0.769 | 0.000 | −0.002 | 0.000 | 0.229 | 0.842 | 1.071 | 9.0% |
| 750 | 1.370 | 0.972 | 0.783 | 0.000 | −0.006 | 0.000 | 0.184 | 0.858 | 1.042 | 11.3% |
| 900 | 1.307 | 0.953 | 0.792 | 0.000 | −0.007 | 0.000 | 0.154 | 0.863 | 1.017 | 13.5% |

At 300 K the principal values are 0.695, 1.03 and 1.76, and the terms between branches give 61% of the mean. From 300 to 600 K the mean goes as T to the power −0.12, where particles with a classical heat capacity would give −1. The value at 50 K hangs on few modes, and is the least sure.

With the heat capacity C, the mean conductivity gives the diffusivity κ/C, which sets how fast a change of temperature spreads, and the effusivity √(κC), which sets how much heat a surface takes up.

| T (K) | κ (W/(m K)) | C (MJ/(m³ K)) | Diffusivity (mm²/s) | Effusivity (W √s/(m² K)) |
| --- | --- | --- | --- | --- |
| 100 | 1.61 | 1.20 | 1.34 | 1390 |
| 300 | 1.16 | 2.56 | 0.455 | 1720 |
| 600 | 1.07 | 2.90 | 0.369 | 1760 |

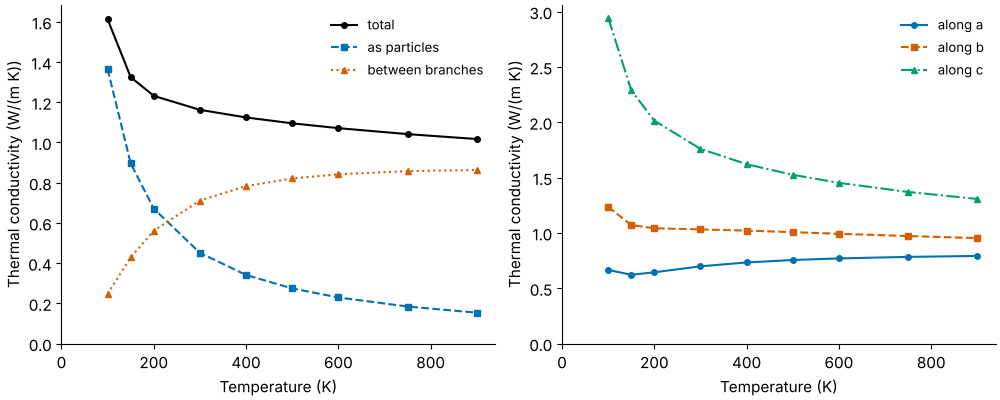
The lattice's thermal conductivity of F2, from the first run (on a mesh, with Lorentzian lines), as the mean over directions with its two parts (left), and in total along the conventional cell's axes (right).

#### Which phonons carry it

| Frequency (THz) | Particle conductivity at 300 K (mW/(m K)) |
| --- | --- |
| 0.00 to 0.97 | 124.1 |
| 0.97 to 1.94 | 94.5 |
| 1.94 to 2.91 | 75.6 |
| 2.91 to 3.88 | 33.2 |
| 3.88 to 4.85 | 28.2 |
| 4.85 to 5.82 | 21.4 |
| 5.82 to 6.79 | 13.5 |
| 6.79 to 7.76 | 10.4 |
| 7.76 to 8.73 | 6.7 |
| 8.73 to 9.70 | 7.0 |
| 9.70 to 10.67 | 5.7 |
| 10.67 to 11.64 | 5.5 |
| 11.64 to 12.61 | 2.8 |
| 12.61 to 13.58 | 3.2 |
| 13.58 to 14.55 | 3.6 |
| 14.55 to 15.52 | 3.3 |
| 15.52 to 16.49 | 2.8 |
| 16.49 to 17.46 | 2.6 |
| 17.46 to 18.43 | 5.6 |
| 18.43 to 19.40 | 1.6 |

| Mean free path up to (nm) | Share of the particle conductivity |
| --- | --- |
| 0.12 | 0.7% |
| 0.24 | 4.9% |
| 0.48 | 15.0% |
| 0.96 | 29.6% |
| 1.9 | 47.6% |
| 3.9 | 58.7% |
| 7.7 | 68.0% |
| 15 | 78.4% |
| 31 | 85.8% |
| 62 | 92.5% |

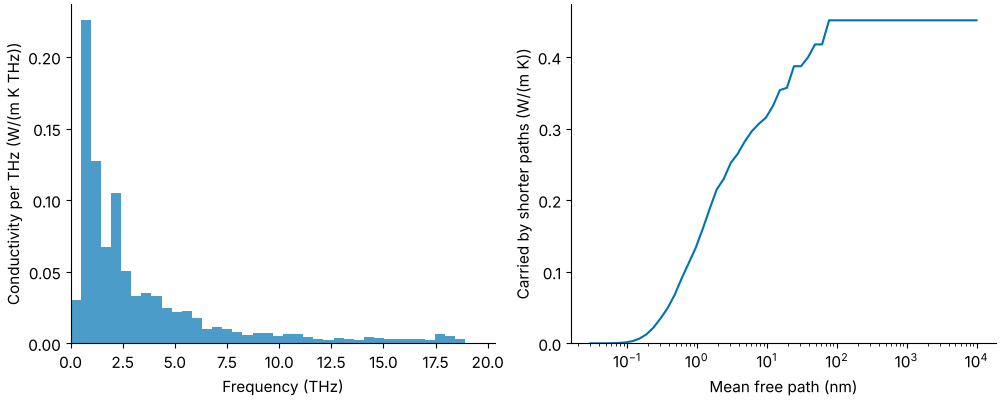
Which phonons of F2 carry the particle part of the conductivity at 300 K, by frequency (left) and accumulated over mean free path (right). Half of it comes from under 2.1 THz, and half from paths shorter than 2.3 nm.

Walls a distance L apart add a rate of about v/L to each mode. This is the mean conductivity with them, taking the terms between branches as unchanged, beside that of an isotopically pure crystal.

| T (K) | Large crystal | L = 10 nm | L = 30 nm | L = 100 nm | L = 1,000 nm | No isotopes |
| --- | --- | --- | --- | --- | --- | --- |
| 100 | 1.61 | 0.809 | 1.04 | 1.27 | 1.54 | 1.63 |
| 300 | 1.16 | 1.02 | 1.08 | 1.12 | 1.16 | 1.16 |
| 600 | 1.07 | 1.02 | 1.05 | 1.06 | 1.07 | 1.07 |

#### Convergence

At 300 K, as means over directions in W/(m K):

| Run | Wave vectors | Range of the constants (Å) | As particles | Between branches | Total |
| --- | --- | --- | --- | --- | --- |
| Main | 84 | 5.18 | 0.451 | 0.711 | 1.162 |
| Coarser mesh | 36 | 5.18 | 0.377 | 0.720 | 1.097 |
| Coarser mesh and shorter range | 36 | 4.24 | 0.370 | 0.719 | 1.088 |

The runs' differences give an error bar on the mean at 300 K. Where the finer mesh gives more, what a mesh misses is taken to go as its spacing.

| Source | Arithmetic | Change (W/(m K)) |
| --- | --- | --- |
| Mesh, carried on to an endless one | (1.162 − 1.097)/(∛(84/36) − 1) | 0.199 |
| Range of the constants | 1.088 − 1.097 | −0.009 |

The root of the sum of their squares is 0.199 W/(m K).

A finite mesh misses the longest sound waves, and relaxation times treat collisions that keep the crystal momentum as if they resisted the flow. Both tend to make the value too low, and leaving out four-phonon scattering and defects makes it too high.

### The polymorph's values

At 300 K the mean is 1.16 ± 0.20 W/(m K). That bar is the mean's alone, and covers the mesh and the range of the third-order constants, but those constants weren't tested against DFT for F2. It doesn't cover the harmonic supercell's size, four-phonon scattering, the shift of frequencies with temperature or defects, which may matter more.

At 300 K F2 conducts 0.698, 1.03 and 1.76 W/(m K) along its conventional axes a, b and c. Half of its particle part comes from mean free paths under 2.3 nm, and grains of 30 nm would bring the mean down to 1.08 W/(m K).

A screw axis or glide plane pairs bands on the zone's faces. Where the mesh has points there, their heat can be counted as coherence, so that share may be too high and the particle part too low. The total is hardly affected, but the figures for grains and free paths rest on the particle part. The formula for the coherence counts beating within one layer, chain or molecular unit as flow, even where no force joins that unit to the next. So it can overstate the conductivity across weak bonds, and with it the mean, which the bar doesn't cover. In F2 49% of the rms force at 600 K isn't harmonic, so its values at that temperature and above are rough. No separate long-range electric term is added to the phonons, so the splitting of longitudinal from transverse optical modes is missing at Γ and rough near it. The values are for a perfect crystal, and assume that the phase survives at each temperature.



## Inelastic neutron scattering of polymorph F2

The phonons here are calculated in the learned interatomic potential that was used for the structure search.

A neutron that creates a phonon loses that phonon's energy, so the scattering at each momentum transfer Q maps the spectrum. For one mode of angular frequency ω and eigenvector e, the strength is |Σ b·exp(−Q·U·Q/2)·(Q·e)/√m|²·(n + 1)·ħ/(2ω). Σ runs over the primitive cell's N atoms, b is the natural element's coherent scattering length in pymatgen's table, U the atom's mean square displacement, m its mass and n the mode's occupation. The dynamical matrix is taken at Q with the atoms' positions in its phases, so e already holds the phase factor through which the atoms interfere. S(Q, E) is the sum of the strengths in an energy bin, averaged over the directions of Q, and divided by N and by the bin's width. Modes under 0.1 THz are left out.

Polymorph F2's values are those of ordering F2-1 (Pc, 50 atoms) alone. It stands for 100% of the weight at 300 K, which is its own and that of any other orderings that weren't calculated and are assigned to it. It is periodic, so disorder among the sites isn't included.

### Polymorph F2

The phonons are the learned potential's, from a supercell of 3000 atoms. In each of 40 shells of Q, 0.25 1/Å thick, 100 vectors were drawn at random. The table gives S(Q, E) in thousandths of fm² per meV and atom, averaged over ranges of Q in 1/Å. Empty rows are skipped. Below the optical modes the scattering comes from few of the vectors, and is the least sure. Warming fills the low modes, but its thermal factor also weakens every one-phonon line, so the warm spectrum can lie under the cold one at high energies.

| Energy (meV) | 20 K, Q 0 to 2 | 20 K, Q 2 to 4 | 20 K, Q 4 to 6 | 20 K, Q 6 to 8 | 20 K, Q 8 to 10 | 300 K, Q 2 to 10 |
| --- | --- | --- | --- | --- | --- | --- |
| 0.0 to 2.1 | 0.2 | 1.4 | 5.5 | 28.8 | 43.2 | 130.7 |
| 2.1 to 4.2 | 0.9 | 10.9 | 25.8 | 56.0 | 75.4 | 171.3 |
| 4.2 to 6.2 | 3.1 | 36.2 | 81.3 | 164.8 | 223.9 | 350.2 |
| 6.2 to 8.3 | 2.4 | 24.9 | 55.6 | 117.3 | 169.8 | 203.3 |
| 8.3 to 10.4 | 1.8 | 19.7 | 45.3 | 90.4 | 127.9 | 132.3 |
| 10.4 to 12.5 | 2.5 | 28.3 | 69.6 | 131.7 | 180.3 | 164.6 |
| 12.5 to 14.6 | 2.9 | 30.3 | 74.9 | 135.6 | 185.1 | 151.9 |
| 14.6 to 16.6 | 2.5 | 27.1 | 65.6 | 127.7 | 179.3 | 131.2 |
| 16.6 to 18.7 | 2.6 | 29.1 | 68.0 | 132.3 | 171.5 | 120.9 |
| 18.7 to 20.8 | 2.4 | 25.5 | 59.2 | 110.9 | 150.6 | 96.9 |
| 20.8 to 22.9 | 2.2 | 23.9 | 52.5 | 100.8 | 133.9 | 82.6 |
| 22.9 to 25.0 | 1.6 | 16.8 | 41.9 | 79.8 | 105.6 | 61.8 |
| 25.0 to 27.0 | 1.5 | 15.9 | 39.4 | 72.9 | 99.1 | 57.2 |
| 27.0 to 29.1 | 1.6 | 15.6 | 36.9 | 67.8 | 93.6 | 50.9 |
| 29.1 to 31.2 | 1.5 | 16.3 | 38.7 | 73.8 | 104.3 | 55.2 |
| 31.2 to 33.3 | 1.3 | 15.1 | 37.6 | 67.8 | 98.2 | 49.5 |
| 33.3 to 35.4 | 1.6 | 15.1 | 36.8 | 71.8 | 93.2 | 46.8 |
| 35.4 to 37.4 | 1.4 | 11.5 | 28.9 | 52.1 | 74.5 | 36.9 |
| 37.4 to 39.5 | 1.7 | 13.5 | 35.0 | 62.4 | 85.2 | 41.5 |
| 39.5 to 41.6 | 2.1 | 14.4 | 38.9 | 67.1 | 97.8 | 44.7 |
| 41.6 to 43.7 | 2.2 | 13.4 | 35.1 | 61.9 | 90.8 | 39.8 |
| 43.7 to 45.8 | 1.6 | 9.3 | 23.3 | 42.2 | 64.2 | 27.7 |
| 45.8 to 47.8 | 2.3 | 11.4 | 29.3 | 49.6 | 74.8 | 31.9 |
| 47.8 to 49.9 | 1.9 | 8.7 | 24.9 | 39.8 | 65.3 | 27.9 |
| 49.9 to 52.0 | 1.1 | 4.3 | 12.5 | 20.5 | 33.4 | 14.5 |
| 52.0 to 54.1 | 1.5 | 6.6 | 18.4 | 31.8 | 48.8 | 21.3 |
| 54.1 to 56.2 | 1.4 | 6.5 | 17.4 | 28.9 | 46.8 | 19.4 |
| 56.2 to 58.3 | 1.8 | 7.0 | 19.4 | 32.6 | 53.0 | 21.4 |
| 58.3 to 60.3 | 1.4 | 5.9 | 15.9 | 26.0 | 42.0 | 16.9 |
| 60.3 to 62.4 | 1.2 | 5.2 | 14.7 | 23.3 | 37.1 | 15.2 |
| 62.4 to 64.5 | 0.6 | 2.7 | 7.9 | 12.8 | 21.8 | 8.3 |
| 64.5 to 66.6 | 0.6 | 2.9 | 7.9 | 12.0 | 19.1 | 7.7 |
| 66.6 to 68.7 | 0.6 | 3.0 | 8.3 | 13.1 | 21.9 | 8.7 |
| 68.7 to 70.7 | 0.5 | 2.6 | 7.6 | 11.3 | 19.7 | 7.4 |
| 70.7 to 72.8 | 0.8 | 3.1 | 9.3 | 13.6 | 23.4 | 9.1 |
| 72.8 to 74.9 | 0.2 | 0.8 | 2.8 | 4.1 | 5.8 | 2.3 |
| 74.9 to 77.0 | 0.1 | 0.6 | 1.7 | 2.2 | 4.2 | 1.5 |
| 77.0 to 79.1 | 0.2 | 0.6 | 1.5 | 3.0 | 4.8 | 1.6 |
| 79.1 to 81.1 | 0.0 | 0.1 | 0.2 | 0.4 | 0.7 | 0.2 |

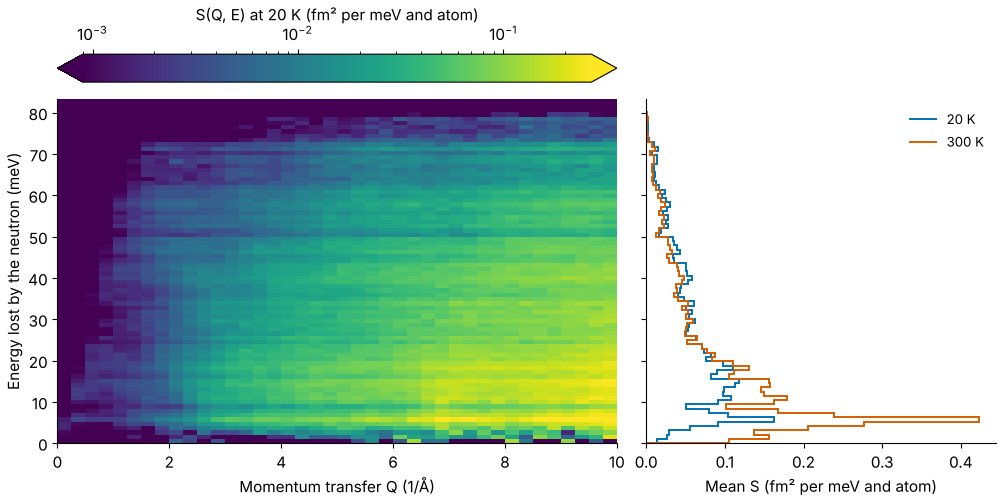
The coherent one-phonon scattering by a powder of F2 at 20 K (left, on a logarithmic scale), and its mean over Q from 2 to 10 1/Å at two temperatures (right). The speckle comes from sampling 100 vectors in each shell of Q.

These are the peaks of the mean spectrum at 20 K. A peak is a bin, 1.04 meV wide, that stands over three combined standard errors above the dip between it and any higher one. The search starts after the first bin that lies wholly above 0.1 THz, and at most the ten highest are listed.

| Energy (meV) | THz | S (fm² per meV and atom) | Standard error of S over ten batches of directions |
| --- | --- | --- | --- |
| 5.7 | 1.38 | 0.1618 | ±0.0026 |
| 10.9 | 2.64 | 0.1077 | ±0.0019 |
| 15.1 | 3.65 | 0.1180 | ±0.0014 |
| 18.2 | 4.40 | 0.1101 | ±0.0017 |
| 21.3 | 5.16 | 0.0821 | ±0.0013 |
| 25.5 | 6.16 | 0.0628 | ±0.0011 |
| 29.6 | 7.17 | 0.0624 | ±0.0013 |
| 31.7 | 7.67 | 0.0587 | ±0.0006 |
| 33.8 | 8.17 | 0.0610 | ±0.0008 |
| 40.0 | 9.68 | 0.0578 | ±0.0009 |

### Limits

As a test, six supercells were drawn from the harmonic phonons' own distribution of displacements, with zero-point motion. This is the rms force that the harmonic constants miss in them, as a share of the whole, at the first of 100, 300 and 600 K where it passes 40%. The test's supercell is smaller than the phonons', and has harmonic constants of its own. A large share need not shift an element's mean frequency much.

| T (K) | All atoms of F2 | O | F | Mg | Sn |
| --- | --- | --- | --- | --- | --- |
| 600 | 49% | 62% | 42% | 43% | 59% |

The bars cover the sampling alone. Incoherent scattering, absorption, scattering by several phonons and the modes' widths are left out, as is which Q and E an instrument can reach. In F2 49% of the rms force at 600 K isn't harmonic, so its values at that temperature and above are rough. No separate long-range electric term is added to the phonons, so the splitting of longitudinal from transverse optical modes is missing at Γ and rough near it.

## Powder patterns and thermal motion of polymorph F2

DFT here is VASP in r²SCAN+rVV10.

The phonons here are calculated in the learned interatomic potential that was used for the structure search.

A powder pattern is how a laboratory would recognise the phase. The lines' places follow from the cell by Bragg's law, λ = 2d sin θ, and their strengths from the structure factor F = Σ f·exp(−2π² g·U·g)·exp(2πi g·r), summed over the atoms. Here g is the reciprocal vector of length 1/d, r an atom's place, U its tensor of mean square displacements, and f its scattering strength. For X-rays f starts at the atomic number and falls with sin θ/λ, and for neutrons it's a fixed length, which doesn't grow with the atomic number. Both come from standard tables for neutral, natural atoms. The wavelength is set to λ = 1.5406 Å (copper Kα₁) throughout.

Polymorph F2's values are those of ordering F2-1 (Pc, 50 atoms) alone. It stands for 100% of the weight at 300 K, which is its own and that of any other orderings that weren't calculated and are assigned to it. It is periodic, so disorder among the sites isn't included.

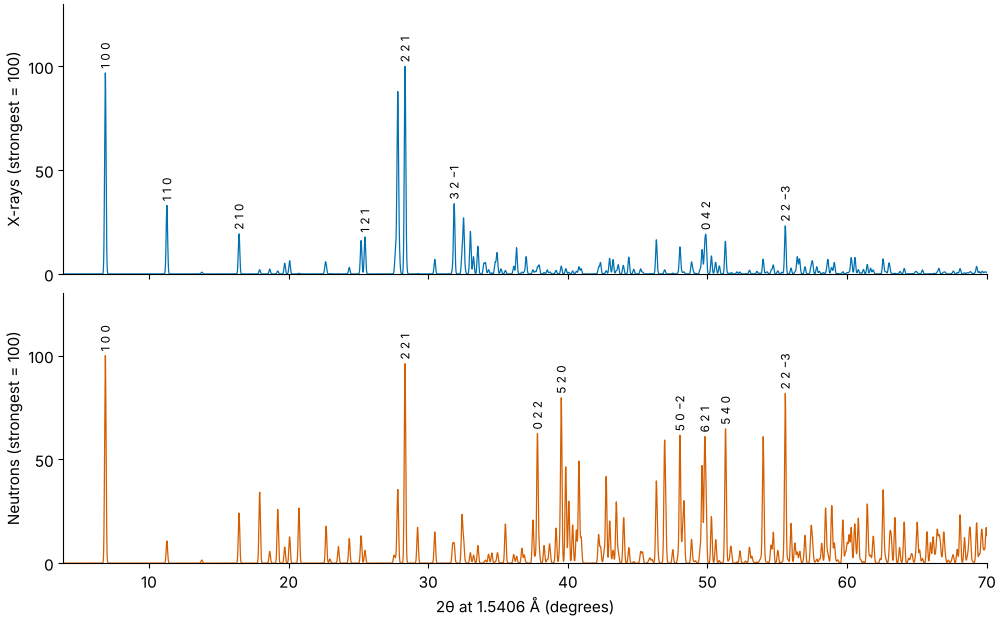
The calculated powder pattern of F2, for X-rays (top) and neutrons (bottom). Lines are given a full width of 0.12°, and some strong peaks are labelled, in the conventional cell of F2, by the reflection that adds the most at their top.

### Polymorph F2

DFT's static cell, in Pc, has a = 12.738, b = 9.813 and c = 5.391 Å, with α = 90.0°, β = 91.8° and γ = 90.0°. The thermal strain comes from the learned potential's phonons in twelve strained cells. To first order it is the elastic compliance times Σ E·γ/V, where E is a mode's energy with its zero-point part, γ its Grüneisen tensor and V the volume. At 300 K that gives 0.81%, 0.73% and 0.61% along a, b and c. The cell then has a = 12.840, b = 9.885 and c = 5.424 Å, with α = 90.0°, β = 91.7° and γ = 90.0°, which is 2.2% larger in volume. The fractional coordinates are left as DFT's.

#### Thermal motion

An atom of mass m has U = Σ E·e·e*/(m·ω²), averaged over the mesh's wave vectors and summed over the branches, where E is a mode's energy with its zero-point part and e the atom's part of its eigenvector. These come from the learned potential's harmonic phonons, on a mesh of 12×6×4. A finite mesh misses a little of the longest waves' motion. At 300 K the distinct sites have the following, in Å², with B = 8π²U for the mean.

| Element and Wyckoff letter | x | y | z | Least U | Middle | Greatest | Mean U | B |
| --- | --- | --- | --- | --- | --- | --- | --- | --- |
| O a | 0.9066 | 0.0058 | 0.9731 | 0.0084 | 0.0126 | 0.0241 | 0.0150 | 1.19 |
| O a | 0.0937 | 0.5123 | 0.9417 | 0.0086 | 0.0106 | 0.0302 | 0.0165 | 1.30 |
| F a | 0.5040 | 0.5632 | 0.3492 | 0.0070 | 0.0087 | 0.0128 | 0.0095 | 0.75 |
| F a | 0.3765 | 0.1808 | 0.8136 | 0.0077 | 0.0100 | 0.0137 | 0.0105 | 0.83 |
| F a | 0.6238 | 0.6818 | 0.7034 | 0.0076 | 0.0102 | 0.0140 | 0.0106 | 0.84 |
| F a | 0.4953 | 0.0618 | 0.1706 | 0.0070 | 0.0086 | 0.0124 | 0.0093 | 0.74 |
| F a | 0.6923 | 0.5611 | 0.0844 | 0.0070 | 0.0100 | 0.0160 | 0.0110 | 0.87 |
| F a | 0.8666 | 0.4812 | 0.9859 | 0.0098 | 0.0108 | 0.0267 | 0.0158 | 1.25 |
| F a | 0.1374 | 0.9722 | 0.5268 | 0.0089 | 0.0111 | 0.0249 | 0.0149 | 1.18 |
| F a | 0.5657 | 0.7906 | 0.1828 | 0.0075 | 0.0086 | 0.0099 | 0.0087 | 0.68 |
| F a | 0.3080 | 0.0637 | 0.4255 | 0.0069 | 0.0096 | 0.0153 | 0.0106 | 0.84 |
| F a | 0.4352 | 0.2908 | 0.3309 | 0.0075 | 0.0086 | 0.0097 | 0.0086 | 0.68 |
| F a | 0.2992 | 0.4662 | 0.5784 | 0.0130 | 0.0170 | 0.0279 | 0.0193 | 1.52 |
| F a | 0.6988 | 0.0172 | 0.0117 | 0.0129 | 0.0191 | 0.0384 | 0.0235 | 1.85 |
| F a | 0.1659 | 0.7437 | 0.1991 | 0.0078 | 0.0196 | 0.0252 | 0.0175 | 1.38 |
| F a | 0.8303 | 0.7629 | 0.7427 | 0.0079 | 0.0204 | 0.0246 | 0.0176 | 1.39 |
| Mg a | 0.4521 | 0.8917 | 0.0085 | 0.0061 | 0.0067 | 0.0091 | 0.0073 | 0.58 |
| Mg a | 0.5478 | 0.3923 | 0.5086 | 0.0061 | 0.0068 | 0.0093 | 0.0074 | 0.58 |
| Mg a | 0.5013 | 0.7518 | 0.5082 | 0.0058 | 0.0068 | 0.0122 | 0.0083 | 0.65 |
| Mg a | 0.7678 | 0.5856 | 0.7583 | 0.0070 | 0.0084 | 0.0097 | 0.0084 | 0.66 |
| Mg a | 0.2330 | 0.9160 | 0.2507 | 0.0070 | 0.0082 | 0.0099 | 0.0083 | 0.66 |
| Sn a | 0.2196 | 0.6278 | 0.7682 | 0.0090 | 0.0140 | 0.0173 | 0.0134 | 1.06 |
| Sn a | 0.7860 | 0.8756 | 0.2397 | 0.0101 | 0.0150 | 0.0188 | 0.0146 | 1.15 |
| Sn a | 0.9840 | 0.8677 | 0.7376 | 0.0076 | 0.0102 | 0.0123 | 0.0100 | 0.79 |
| Sn a | 0.0155 | 0.3718 | 0.7120 | 0.0078 | 0.0099 | 0.0140 | 0.0105 | 0.83 |

| T (K) | Mean U of O | Mean U of F | Mean U of Mg | Mean U of Sn |
| --- | --- | --- | --- | --- |
| 0 | 0.0041 | 0.0041 | 0.0027 | 0.0017 |
| 100 | 0.0068 | 0.0059 | 0.0037 | 0.0043 |
| 200 | 0.0111 | 0.0095 | 0.0057 | 0.0082 |
| 300 | 0.0158 | 0.0134 | 0.0079 | 0.0122 |
| 400 | 0.0206 | 0.0175 | 0.0103 | 0.0161 |
| 600 | 0.0303 | 0.0258 | 0.0151 | 0.0241 |
| 900 | 0.0452 | 0.0383 | 0.0224 | 0.0362 |

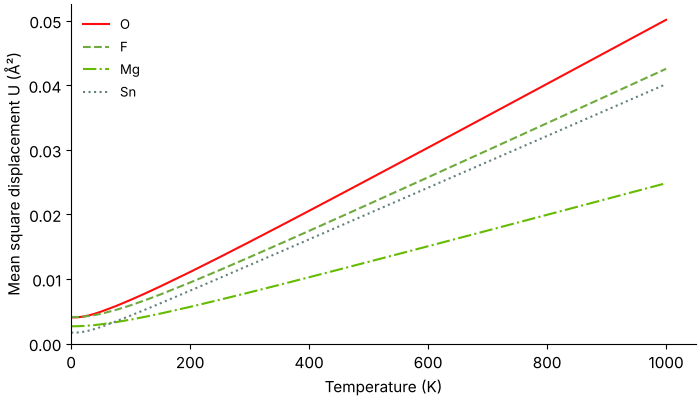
The harmonic mean square displacement along one direction in F2, averaged over directions and over each element's atoms. What remains at 0 K is zero-point motion.

#### The strongest X-ray line, worked through

For 2 2 1, d = 3.1467 Å, so 2θ = 28.34° and sin θ/λ = 0.1589 per Å. Each element's sum is over its atoms in the calculated cell of 50, and holds their phases and thermal factors.

| Element | f (electrons) | Sum, real part | Imaginary part |
| --- | --- | --- | --- |
| O | 6.32 | 0.048 | −0.259 |
| F | 7.41 | 0.284 | 0.716 |
| Mg | 9.34 | 5.528 | 0.216 |
| Sn | 42.76 | 7.509 | −0.374 |

Adding f times each sum gives |F| = 375.3 electrons. The line's strength is |F|² times the number of equivalent reflections, 4, times the Lorentz and polarisation factor (1 + cos²2θ)/(sin²θ·cos θ) = 30.5. Neutrons have the same form without the factor 1 + cos²2θ.

#### Lines

From 2θ = 3.1° to 70°, 245 distinct reflections reach 1% of the strongest for X-rays or for neutrons. These are the 150 strongest. Reflections that overlap are listed apart.

| h k l | d (Å) | 2θ (°) | Equivalents | X-ray F (electrons) | X-ray strength (strongest = 100) | Neutron F (fm) | Neutron strength (strongest = 100) |
| --- | --- | --- | --- | --- | --- | --- | --- |
| 1 0 0 | 12.8345 | 6.88 | 2 | 124.2 | 99.0 | 28.1 | 100.0 |
| 1 1 0 | 7.8315 | 11.29 | 4 | 84.4 | 33.7 | 10.6 | 10.7 |
| 2 1 0 | 5.3825 | 16.46 | 4 | 94.6 | 19.7 | 23.2 | 24.1 |
| 0 2 0 | 4.9425 | 17.93 | 2 | 47.7 | 2.1 | 42.5 | 34.2 |
| 0 1 1 | 4.7535 | 18.65 | 4 | 37.7 | 2.4 | 12.7 | 5.7 |
| 1 2 0 | 4.6123 | 19.23 | 4 | 30.1 | 1.4 | 28.0 | 25.9 |
| 1 1 −1 | 4.4968 | 19.73 | 4 | 59.0 | 5.3 | 15.7 | 7.8 |
| 1 1 1 | 4.4192 | 20.08 | 4 | 66.7 | 6.5 | 20.4 | 12.6 |
| 3 0 0 | 4.2782 | 20.75 | 2 | 22.0 | 0.3 | 43.1 | 26.5 |
| 2 2 0 | 3.9157 | 22.69 | 4 | 55.1 | 3.4 | 27.2 | 17.8 |
| 2 1 1 | 3.7717 | 23.57 | 4 | 9.9 | 0.1 | 18.9 | 7.9 |
| 0 2 1 | 3.6525 | 24.35 | 4 | 57.3 | 3.2 | 23.8 | 11.8 |
| 1 2 −1 | 3.5321 | 25.19 | 4 | 134.3 | 16.4 | 25.9 | 13.2 |
| 1 2 1 | 3.4942 | 25.47 | 4 | 143.2 | 18.3 | 17.9 | 6.1 |
| 3 1 −1 | 3.2231 | 27.65 | 4 | 119.2 | 10.6 | 10.1 | 1.7 |
| 4 0 0 | 3.2086 | 27.78 | 2 | 282.9 | 29.7 | 36.0 | 10.5 |
| 2 2 −1 | 3.2027 | 27.83 | 4 | 306.1 | 69.1 | 42.0 | 28.5 |
| 1 3 0 | 3.1915 | 27.93 | 4 | 111.4 | 9.1 | 3.6 | 0.2 |
| 2 2 1 | 3.1467 | 28.34 | 4 | 375.3 | 100.0 | 78.4 | 96.0 |
| 3 1 1 | 3.1384 | 28.42 | 4 | 95.2 | 6.4 | 2.4 | 0.1 |
| 4 1 0 | 3.0519 | 29.24 | 4 | 18.0 | 0.2 | 34.2 | 17.3 |
| 2 3 0 | 2.9312 | 30.47 | 4 | 108.7 | 7.2 | 33.2 | 15.1 |
| 0 3 1 | 2.8158 | 31.75 | 4 | 61.6 | 2.1 | 26.1 | 8.6 |
| 3 2 −1 | 2.8064 | 31.86 | 4 | 249.3 | 34.3 | 26.3 | 8.7 |
| 1 3 −1 | 2.7594 | 32.42 | 4 | 127.0 | 8.6 | 43.0 | 22.4 |
| 3 2 1 | 2.7501 | 32.53 | 4 | 224.7 | 26.7 | 30.0 | 10.9 |
| 0 0 2 | 2.7107 | 33.02 | 2 | 286.1 | 20.9 | 29.3 | 5.0 |
| 4 1 −1 | 2.6931 | 33.24 | 4 | 129.4 | 8.4 | 13.7 | 2.2 |
| 1 0 −2 | 2.6687 | 33.55 | 2 | 235.1 | 13.7 | 38.5 | 8.4 |
| 1 0 2 | 2.6359 | 33.98 | 2 | 142.5 | 4.9 | 6.7 | 0.3 |
| 4 1 1 | 2.6270 | 34.10 | 4 | 105.4 | 5.3 | 11.6 | 1.5 |
| 3 3 0 | 2.6105 | 34.32 | 4 | 66.5 | 2.1 | 19.5 | 4.1 |
| 2 3 −1 | 2.5936 | 34.56 | 4 | 32.7 | 0.5 | 21.4 | 4.9 |
| 1 1 −2 | 2.5764 | 34.79 | 4 | 110.7 | 5.6 | 7.4 | 0.6 |
| 5 0 0 | 2.5669 | 34.93 | 2 | 206.1 | 9.6 | 17.1 | 1.5 |
| 2 0 −2 | 2.5248 | 35.53 | 2 | 89.0 | 1.7 | 60.7 | 18.9 |
| 0 4 0 | 2.4712 | 36.32 | 2 | 245.3 | 12.5 | 16.7 | 1.4 |
| 2 1 −2 | 2.4463 | 36.71 | 4 | 47.0 | 0.9 | 27.3 | 7.2 |
| 1 4 0 | 2.4267 | 37.02 | 4 | 146.0 | 8.5 | 5.8 | 0.3 |
| 2 1 2 | 2.3965 | 37.50 | 4 | 72.0 | 2.0 | 47.3 | 20.8 |
| 0 2 2 | 2.3767 | 37.82 | 4 | 93.3 | 3.3 | 82.4 | 62.0 |
| 3 3 −1 | 2.3693 | 37.95 | 4 | 106.5 | 4.3 | 27.0 | 6.6 |
| 1 2 −2 | 2.3482 | 38.30 | 4 | 43.7 | 0.7 | 30.8 | 8.5 |
| 1 2 2 | 2.3259 | 38.68 | 4 | 38.1 | 0.5 | 31.2 | 8.5 |
| 4 3 0 | 2.2988 | 39.16 | 4 | 70.5 | 1.7 | 44.4 | 16.9 |
| 5 1 −1 | 2.2843 | 39.41 | 4 | 14.5 | 0.1 | 27.5 | 6.4 |
| 5 2 0 | 2.2780 | 39.53 | 4 | 105.9 | 3.9 | 96.8 | 79.2 |
| 3 1 −2 | 2.2605 | 39.85 | 4 | 73.4 | 1.8 | 73.6 | 45.1 |
| 0 4 1 | 2.2487 | 40.07 | 4 | 30.5 | 0.3 | 46.5 | 17.8 |
| 2 2 −2 | 2.2484 | 40.07 | 4 | 37.3 | 0.5 | 38.3 | 12.1 |
| 5 1 1 | 2.2338 | 40.34 | 4 | 67.5 | 1.5 | 47.6 | 18.4 |
| 1 4 −1 | 2.2197 | 40.61 | 4 | 63.7 | 1.3 | 44.5 | 15.9 |
| 1 4 1 | 2.2102 | 40.79 | 4 | 104.3 | 3.5 | 77.8 | 48.3 |
| 3 1 2 | 2.2020 | 40.95 | 4 | 90.5 | 2.6 | 39.2 | 12.2 |
| 3 4 0 | 2.1399 | 42.20 | 4 | 81.1 | 2.0 | 35.8 | 9.6 |
| 4 3 −1 | 2.1332 | 42.34 | 4 | 135.8 | 5.5 | 31.1 | 7.2 |
| 5 2 −1 | 2.1207 | 42.60 | 4 | 29.9 | 0.3 | 26.1 | 5.0 |
| 2 4 1 | 2.1138 | 42.74 | 4 | 73.7 | 1.6 | 75.4 | 41.7 |
| 4 0 −2 | 2.1026 | 42.98 | 2 | 214.4 | 6.6 | 52.2 | 9.9 |
| 3 2 −2 | 2.1016 | 43.00 | 4 | 45.2 | 0.6 | 32.8 | 7.8 |
| 4 3 1 | 2.1000 | 43.04 | 4 | 58.1 | 1.0 | 23.9 | 4.1 |
| 6 1 0 | 2.0907 | 43.24 | 4 | 158.1 | 7.0 | 28.7 | 5.9 |
| 5 2 1 | 2.0801 | 43.47 | 4 | 76.4 | 1.6 | 64.2 | 29.4 |
| 1 3 −2 | 2.0738 | 43.61 | 4 | 128.1 | 4.5 | 28.0 | 5.6 |
| 4 1 −2 | 2.0565 | 43.99 | 4 | 85.8 | 2.0 | 51.2 | 18.3 |
| 4 0 2 | 2.0402 | 44.37 | 2 | 249.4 | 8.3 | 46.6 | 7.5 |
| 2 3 −2 | 2.0041 | 45.21 | 4 | 98.9 | 2.5 | 27.7 | 5.1 |
| 4 1 2 | 1.9981 | 45.35 | 4 | 62.0 | 1.0 | 27.0 | 4.8 |
| 4 4 0 | 1.9579 | 46.34 | 4 | 263.4 | 16.7 | 77.9 | 38.7 |
| 1 5 0 | 1.9539 | 46.44 | 4 | 44.7 | 0.5 | 29.2 | 5.4 |
| 4 2 −2 | 1.9347 | 46.92 | 4 | 92.2 | 2.0 | 93.2 | 54.3 |
| 6 1 1 | 1.9314 | 47.01 | 4 | 33.3 | 0.3 | 53.9 | 18.1 |
| 5 3 −1 | 1.9121 | 47.51 | 4 | 41.4 | 0.4 | 32.6 | 6.5 |
| 5 0 −2 | 1.8929 | 48.03 | 2 | 343.2 | 13.1 | 142.7 | 61.1 |
| 4 2 2 | 1.8859 | 48.22 | 4 | 43.9 | 0.4 | 46.2 | 12.7 |
| 5 3 1 | 1.8822 | 48.32 | 4 | 66.4 | 1.0 | 68.6 | 28.0 |
| 6 2 −1 | 1.8626 | 48.86 | 4 | 153.2 | 5.0 | 42.1 | 10.4 |
| 1 5 −1 | 1.8409 | 49.47 | 4 | 102.2 | 2.2 | 33.3 | 6.3 |
| 5 0 2 | 1.8360 | 49.61 | 2 | 313.9 | 10.2 | 123.9 | 43.7 |
| 6 2 1 | 1.8295 | 49.80 | 4 | 250.7 | 12.9 | 96.9 | 53.1 |
| 0 4 2 | 1.8263 | 49.90 | 4 | 282.8 | 16.3 | 71.4 | 28.7 |
| 1 4 −2 | 1.8132 | 50.28 | 4 | 210.0 | 8.8 | 63.5 | 22.4 |
| 1 4 2 | 1.8029 | 50.59 | 4 | 157.9 | 4.9 | 45.1 | 11.2 |
| 5 4 0 | 1.7803 | 51.28 | 4 | 275.4 | 14.5 | 84.8 | 38.7 |
| 2 5 1 | 1.7792 | 51.31 | 4 | 92.1 | 1.6 | 73.7 | 29.2 |
| 1 1 −3 | 1.7681 | 51.66 | 4 | 25.5 | 0.1 | 35.2 | 6.6 |
| 2 4 2 | 1.7471 | 52.32 | 4 | 72.4 | 1.0 | 33.6 | 5.9 |
| 7 1 −1 | 1.7262 | 53.00 | 4 | 96.6 | 1.7 | 37.2 | 7.1 |
| 3 5 1 | 1.6973 | 53.98 | 4 | 184.0 | 5.8 | 94.7 | 44.4 |
| 0 2 3 | 1.6972 | 53.98 | 4 | 92.8 | 1.5 | 50.8 | 12.8 |
| 7 1 1 | 1.6955 | 54.04 | 4 | 22.7 | 0.1 | 37.6 | 7.0 |
| 5 4 1 | 1.6809 | 54.55 | 4 | 55.7 | 0.5 | 39.6 | 7.6 |
| 1 2 3 | 1.6764 | 54.71 | 4 | 162.5 | 4.4 | 55.3 | 14.8 |
| 3 4 2 | 1.6673 | 55.03 | 4 | 97.0 | 1.5 | 35.7 | 6.1 |
| 2 2 −3 | 1.6525 | 55.57 | 4 | 278.8 | 12.4 | 105.1 | 52.2 |
| 7 2 −1 | 1.6523 | 55.58 | 4 | 265.4 | 11.2 | 78.2 | 28.9 |
| 5 3 −2 | 1.6413 | 55.98 | 4 | 135.4 | 2.9 | 64.0 | 19.2 |
| 1 6 0 | 1.6341 | 56.25 | 4 | 67.4 | 0.7 | 44.4 | 9.1 |
| 2 2 3 | 1.6293 | 56.43 | 4 | 232.8 | 8.4 | 33.6 | 5.2 |
| 7 2 1 | 1.6253 | 56.58 | 4 | 201.5 | 6.2 | 20.1 | 1.8 |
| 4 5 −1 | 1.6148 | 56.98 | 4 | 153.5 | 3.6 | 53.9 | 13.2 |
| 5 3 2 | 1.6039 | 57.41 | 4 | 126.7 | 2.4 | 56.1 | 14.1 |
| 7 3 0 | 1.6022 | 57.47 | 4 | 67.6 | 0.7 | 33.8 | 5.1 |
| 4 4 −2 | 1.6014 | 57.51 | 4 | 177.3 | 4.6 | 31.8 | 4.5 |
| 0 3 3 | 1.5845 | 58.18 | 4 | 20.2 | 0.1 | 46.3 | 9.4 |
| 1 3 −3 | 1.5776 | 58.45 | 4 | 44.9 | 0.3 | 75.8 | 25.1 |
| 4 4 2 | 1.5733 | 58.63 | 4 | 210.6 | 6.3 | 29.0 | 3.7 |
| 1 3 3 | 1.5675 | 58.87 | 4 | 130.9 | 2.4 | 54.3 | 12.7 |
| 5 5 0 | 1.5663 | 58.92 | 4 | 6.5 | 0.0 | 61.8 | 16.5 |
| 3 2 3 | 1.5624 | 59.08 | 4 | 183.8 | 4.7 | 46.8 | 9.4 |
| 2 3 −3 | 1.5479 | 59.69 | 4 | 87.1 | 1.0 | 67.4 | 19.2 |
| 2 5 2 | 1.5435 | 59.87 | 4 | 28.1 | 0.1 | 33.7 | 4.8 |
| 7 0 −2 | 1.5407 | 60.00 | 2 | 91.8 | 0.6 | 56.7 | 6.7 |
| 3 6 0 | 1.5374 | 60.14 | 4 | 76.8 | 0.8 | 55.9 | 13.1 |
| 2 6 −1 | 1.5340 | 60.29 | 4 | 232.8 | 7.2 | 62.8 | 16.4 |
| 2 3 3 | 1.5288 | 60.51 | 4 | 37.0 | 0.2 | 44.1 | 8.1 |
| 2 6 1 | 1.5277 | 60.56 | 4 | 246.1 | 8.0 | 55.5 | 12.7 |
| 7 1 −2 | 1.5223 | 60.80 | 4 | 126.6 | 2.1 | 72.4 | 21.6 |
| 8 1 1 | 1.5079 | 61.44 | 4 | 191.8 | 4.7 | 83.6 | 28.3 |
| 3 3 −3 | 1.4989 | 61.85 | 4 | 114.7 | 1.6 | 48.0 | 9.3 |
| 7 0 2 | 1.4976 | 61.91 | 2 | 87.9 | 0.5 | 52.1 | 5.4 |
| 3 6 −1 | 1.4834 | 62.57 | 4 | 230.7 | 6.5 | 85.0 | 28.5 |
| 4 2 3 | 1.4828 | 62.60 | 4 | 86.3 | 0.9 | 42.0 | 6.9 |
| 3 3 3 | 1.4731 | 63.06 | 4 | 3.4 | 0.0 | 51.3 | 10.3 |
| 7 2 −2 | 1.4709 | 63.16 | 4 | 54.5 | 0.4 | 53.0 | 10.9 |
| 4 6 0 | 1.4656 | 63.42 | 4 | 54.4 | 0.4 | 75.4 | 22.0 |
| 0 4 3 | 1.4587 | 63.75 | 4 | 54.0 | 0.3 | 42.3 | 6.9 |
| 6 5 0 | 1.4519 | 64.09 | 4 | 152.5 | 2.7 | 71.1 | 19.3 |
| 7 2 2 | 1.4333 | 65.02 | 4 | 68.4 | 0.5 | 70.4 | 18.5 |
| 4 6 −1 | 1.4198 | 65.71 | 4 | 26.9 | 0.1 | 56.5 | 11.7 |
| 2 4 3 | 1.4149 | 65.97 | 4 | 32.1 | 0.1 | 51.9 | 9.9 |
| 9 1 0 | 1.4114 | 66.15 | 4 | 17.2 | 0.0 | 56.4 | 11.6 |
| 0 6 2 | 1.4079 | 66.34 | 4 | 8.7 | 0.0 | 34.1 | 4.2 |
| 4 3 3 | 1.4058 | 66.45 | 4 | 92.9 | 0.9 | 64.8 | 15.2 |
| 1 7 0 | 1.4037 | 66.57 | 4 | 119.6 | 1.5 | 47.5 | 8.2 |
| 1 6 −2 | 1.4019 | 66.66 | 4 | 29.6 | 0.1 | 50.1 | 9.1 |
| 5 2 3 | 1.3974 | 66.90 | 4 | 78.0 | 0.6 | 35.4 | 4.5 |
| 1 6 2 | 1.3971 | 66.92 | 4 | 31.0 | 0.1 | 53.5 | 10.3 |
| 2 6 −2 | 1.3797 | 67.88 | 4 | 67.4 | 0.5 | 42.5 | 6.3 |
| 9 1 −1 | 1.3761 | 68.08 | 4 | 156.2 | 2.5 | 80.5 | 22.7 |
| 2 6 2 | 1.3706 | 68.39 | 4 | 64.1 | 0.4 | 39.1 | 5.3 |
| 5 3 −3 | 1.3647 | 68.73 | 4 | 73.1 | 0.5 | 50.4 | 8.8 |
| 7 3 2 | 1.3634 | 68.80 | 4 | 65.9 | 0.4 | 58.4 | 11.8 |
| 0 0 4 | 1.3553 | 69.27 | 2 | 263.6 | 3.4 | 106.2 | 19.3 |
| 1 0 −4 | 1.3522 | 69.46 | 2 | 152.5 | 1.1 | 50.5 | 4.3 |
| 8 1 2 | 1.3498 | 69.60 | 4 | 33.6 | 0.1 | 52.4 | 9.3 |
| 5 6 −1 | 1.3486 | 69.67 | 4 | 40.2 | 0.2 | 48.5 | 8.0 |
| 8 2 −2 | 1.3465 | 69.79 | 4 | 32.3 | 0.1 | 35.2 | 4.2 |
| 3 6 −2 | 1.3436 | 69.96 | 4 | 44.4 | 0.2 | 50.9 | 8.7 |
| 1 0 4 | 1.3436 | 69.96 | 2 | 117.5 | 0.7 | 62.3 | 6.5 |

### Limits

As a test, six supercells were drawn from the harmonic phonons' own distribution of displacements, with zero-point motion. This is the rms force that the harmonic constants miss in them, as a share of the whole, at the first of 100, 300 and 600 K where it passes 40%. The test's supercell is smaller than the phonons', and has harmonic constants of its own. A large share need not shift an element's mean frequency much.

| T (K) | All atoms of F2 | O | F | Mg | Sn |
| --- | --- | --- | --- | --- | --- |
| 600 | 49% | 62% | 42% | 43% | 59% |

Texture, absorption, anomalous scattering and diffuse scattering are left out. Each ordering is periodic, so lines that come only from its order would be weaker, broader or absent in a disordered sample. In F2 49% of the rms force at 600 K isn't harmonic, so its values at that temperature and above are rough. No separate long-range electric term is added to the phonons, so the splitting of longitudinal from transverse optical modes is missing at Γ and rough near it.

## Local structure and the atoms' vibrations of polymorph F2

The phonons here are calculated in the learned interatomic potential that was used for the structure search.

Total scattering and X-ray absorption fine structure see distances between atoms, blurred by vibration. Neighbours tend to move together, so the blur is less than their separate motions would give. For two atoms joined by the unit vector d, the mean square relative displacement is σ² = d·U₁·d + d·U₂·d − 2⟨(d·u₁)(d·u₂)⟩, where U is an atom's own mean square displacement and the last term is summed over all the phonons with their phases.

Polymorph F2's values are those of ordering F2-1 (Pc, 50 atoms) alone. It stands for 100% of the weight at 300 K, which is its own and that of any other orderings that weren't calculated and are assigned to it. It is periodic, so disorder among the sites isn't included.

### Polymorph F2

The phonons are the learned potential's, from a supercell of 3000 atoms and a mesh of 12×6×4 wave vectors. Distances are those of its static structure, with no thermal expansion.

#### Near contacts

Each row is a set of contacts that symmetry makes equal, in the first shell of its two elements. Two elements are listed if their shortest distance is within 1.25 times the larger of their nearest-neighbour distances. A shell ends at the widest gap in their distances that begins within 1.35 times the shortest. σ² is in Å². The last column is the share of the two atoms' separate motion at 300 K that their moving together removes.

| Pair | Length (Å) | In the primitive cell | σ² at 20 K | σ² at 100 K | σ² at 200 K | σ² at 300 K | σ² at 450 K | σ² at 600 K | Correlation |
| --- | --- | --- | --- | --- | --- | --- | --- | --- | --- |
| Sn–O | 2.069 | 2 | 0.0024 | 0.0026 | 0.0029 | 0.0035 | 0.0045 | 0.0057 | 80% |
| Sn–O | 2.101 | 2 | 0.0027 | 0.0029 | 0.0035 | 0.0043 | 0.0057 | 0.0073 | 75% |
| Sn–O | 2.103 | 2 | 0.0027 | 0.0029 | 0.0034 | 0.0042 | 0.0056 | 0.0071 | 78% |
| Sn–O | 2.104 | 2 | 0.0027 | 0.0029 | 0.0035 | 0.0043 | 0.0058 | 0.0074 | 79% |
| Sn–O | 2.159 | 2 | 0.0030 | 0.0032 | 0.0040 | 0.0050 | 0.0068 | 0.0087 | 76% |
| Sn–O | 2.211 | 2 | 0.0036 | 0.0043 | 0.0058 | 0.0077 | 0.0107 | 0.0140 | 68% |
| Mg–F | 1.919 | 2 | 0.0034 | 0.0035 | 0.0038 | 0.0045 | 0.0059 | 0.0073 | 72% |
| Mg–F | 1.920 | 2 | 0.0033 | 0.0033 | 0.0037 | 0.0043 | 0.0056 | 0.0070 | 72% |
| Mg–F | 1.921 | 2 | 0.0034 | 0.0035 | 0.0039 | 0.0045 | 0.0059 | 0.0074 | 71% |
| Mg–F | 1.923 | 2 | 0.0033 | 0.0034 | 0.0037 | 0.0044 | 0.0057 | 0.0071 | 72% |
| Mg–F | 1.958 | 2 | 0.0035 | 0.0036 | 0.0042 | 0.0050 | 0.0066 | 0.0083 | 66% |
| Mg–F | 1.961 | 2 | 0.0037 | 0.0038 | 0.0042 | 0.0050 | 0.0066 | 0.0084 | 66% |
| Mg–F | 1.963 | 2 | 0.0037 | 0.0038 | 0.0042 | 0.0051 | 0.0067 | 0.0085 | 65% |
| Mg–F | 1.967 | 2 | 0.0036 | 0.0037 | 0.0043 | 0.0051 | 0.0068 | 0.0086 | 64% |
| Mg–F | 1.969 | 2 | 0.0038 | 0.0039 | 0.0044 | 0.0053 | 0.0071 | 0.0090 | 63% |
| Mg–F | 1.969 | 2 | 0.0038 | 0.0039 | 0.0044 | 0.0053 | 0.0070 | 0.0089 | 64% |
| Mg–F | 1.978 | 2 | 0.0039 | 0.0040 | 0.0045 | 0.0054 | 0.0072 | 0.0091 | 64% |
| Mg–F | 1.983 | 2 | 0.0039 | 0.0040 | 0.0047 | 0.0057 | 0.0076 | 0.0097 | 62% |
| Mg–F | 1.986 | 2 | 0.0040 | 0.0041 | 0.0047 | 0.0057 | 0.0076 | 0.0096 | 63% |
| Mg–F | 1.993 | 2 | 0.0040 | 0.0041 | 0.0048 | 0.0060 | 0.0080 | 0.0102 | 61% |
| Mg–F | 1.993 | 2 | 0.0041 | 0.0042 | 0.0048 | 0.0059 | 0.0079 | 0.0101 | 63% |
| Mg–F | 1.996 | 2 | 0.0045 | 0.0047 | 0.0056 | 0.0071 | 0.0097 | 0.0124 | 64% |
| Mg–F | 1.996 | 2 | 0.0041 | 0.0042 | 0.0049 | 0.0060 | 0.0080 | 0.0103 | 62% |
| Mg–F | 2.001 | 2 | 0.0045 | 0.0047 | 0.0056 | 0.0070 | 0.0095 | 0.0122 | 66% |
| Mg–F | 2.012 | 2 | 0.0047 | 0.0050 | 0.0062 | 0.0080 | 0.0110 | 0.0142 | 59% |
| Mg–F | 2.035 | 2 | 0.0046 | 0.0048 | 0.0058 | 0.0074 | 0.0101 | 0.0130 | 59% |
| Mg–F | 2.039 | 2 | 0.0046 | 0.0048 | 0.0058 | 0.0074 | 0.0101 | 0.0130 | 52% |
| Mg–F | 2.039 | 2 | 0.0046 | 0.0048 | 0.0058 | 0.0074 | 0.0101 | 0.0130 | 53% |
| Mg–F | 2.041 | 2 | 0.0045 | 0.0047 | 0.0056 | 0.0071 | 0.0097 | 0.0124 | 57% |
| Mg–F | 2.049 | 2 | 0.0046 | 0.0048 | 0.0058 | 0.0074 | 0.0101 | 0.0130 | 55% |
| Mg–F | 2.049 | 2 | 0.0048 | 0.0051 | 0.0063 | 0.0081 | 0.0111 | 0.0144 | 57% |
| Mg–F | 2.056 | 2 | 0.0050 | 0.0053 | 0.0068 | 0.0087 | 0.0121 | 0.0157 | 50% |
| Mg–F | 2.056 | 2 | 0.0054 | 0.0060 | 0.0080 | 0.0107 | 0.0150 | 0.0195 | 48% |
| Mg–F | 2.062 | 2 | 0.0052 | 0.0055 | 0.0070 | 0.0091 | 0.0127 | 0.0165 | 49% |
| Mg–F | 2.095 | 2 | 0.0051 | 0.0056 | 0.0074 | 0.0097 | 0.0136 | 0.0176 | 45% |
| Mg–F | 2.096 | 2 | 0.0051 | 0.0057 | 0.0075 | 0.0098 | 0.0137 | 0.0178 | 44% |
| Sn–F | 2.106 | 2 | 0.0029 | 0.0031 | 0.0038 | 0.0048 | 0.0066 | 0.0085 | 82% |
| Sn–F | 2.125 | 2 | 0.0031 | 0.0033 | 0.0042 | 0.0054 | 0.0075 | 0.0097 | 80% |
| Sn–F | 2.127 | 2 | 0.0032 | 0.0034 | 0.0042 | 0.0054 | 0.0075 | 0.0097 | 85% |
| Sn–F | 2.152 | 2 | 0.0033 | 0.0036 | 0.0046 | 0.0060 | 0.0084 | 0.0109 | 81% |
| Sn–F | 2.204 | 2 | 0.0033 | 0.0038 | 0.0052 | 0.0069 | 0.0097 | 0.0127 | 68% |
| Sn–F | 2.236 | 2 | 0.0038 | 0.0050 | 0.0074 | 0.0102 | 0.0146 | 0.0192 | 56% |

Where a shell is narrow, a measurement sees its thermal σ² and the static variance of its lengths added together. By kind, and split at any gap of over 0.2 Å, these are:

| Pair | Contacts in the primitive cell | Mean length (Å) | Static variance (Å²) | Thermal σ² at 20 K (Å²) | At 300 K | Range of lengths (Å) | Range of σ² at 300 K |
| --- | --- | --- | --- | --- | --- | --- | --- |
| Sn–O | 12 | 2.124 | 0.0022 | 0.0029 | 0.0048 | 2.069 to 2.211 | 0.0035 to 0.0077 |
| Mg–F | 60 | 2.001 | 0.0024 | 0.0042 | 0.0066 | 1.919 to 2.096 | 0.0043 to 0.0107 |
| Sn–F | 12 | 2.158 | 0.0022 | 0.0033 | 0.0065 | 2.106 to 2.236 | 0.0048 to 0.0102 |

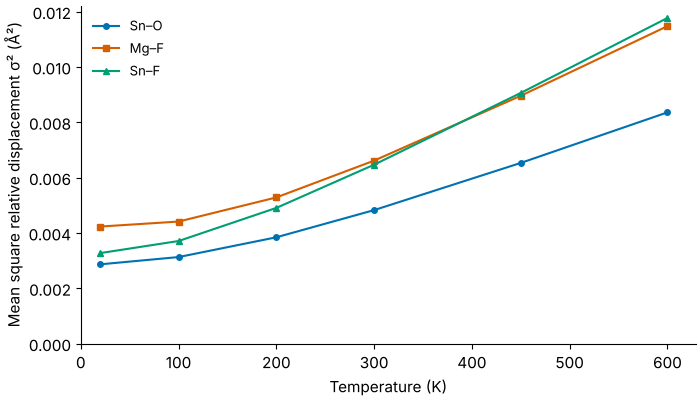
The mean σ² of each kind of near contact in F2. A stiff bond has a small value that rises slowly.

#### Pair distribution

Every pair within 13.5 Å adds a Gaussian of variance σ² at its distance. With ρᵢⱼ(r) the pairs of two elements per Å and per atom, each counted from both of its atoms, ρ the atoms per Å³ and w an element's weight, G(r) = Σ wᵢ·wⱼ·ρᵢⱼ(r)/(⟨w⟩²·r) − 4πr·ρ. Here ρ = 1/13.598. For X-rays w is taken as the atomic number, and for neutrons it is the natural element's scattering length in pymatgen's table. At 300 K, in 1/Å²:

| r (Å) | X-rays | neutrons |
| --- | --- | --- |
| 1.20 | −1.11 | −1.11 |
| 1.30 | −1.20 | −1.20 |
| 1.40 | −1.29 | −1.29 |
| 1.50 | −1.39 | −1.39 |
| 1.60 | −1.48 | −1.48 |
| 1.70 | −1.57 | −1.56 |
| 1.80 | −1.47 | −1.23 |
| 1.90 | −0.32 | 1.40 |
| 2.00 | 1.23 | 3.53 |
| 2.10 | 2.47 | 2.67 |
| 2.20 | 0.51 | 0.03 |
| 2.30 | −1.30 | −1.45 |
| 2.40 | −1.61 | −1.28 |
| 2.50 | −1.31 | −0.47 |
| 2.60 | −1.12 | −0.01 |
| 2.70 | −1.00 | 0.42 |
| 2.80 | −0.87 | 0.92 |
| 2.90 | −0.88 | 1.03 |
| 3.00 | −0.94 | 0.92 |
| 3.10 | −1.07 | 0.58 |
| 3.20 | −1.60 | −0.47 |
| 3.30 | −1.85 | −1.35 |
| 3.40 | −0.76 | −1.37 |
| 3.50 | 2.24 | −0.85 |
| 3.60 | 5.24 | −0.19 |
| 3.70 | 5.68 | 0.17 |
| 3.80 | 4.13 | 0.39 |
| 3.90 | 2.81 | 0.66 |
| 4.00 | 1.61 | 0.61 |
| 4.10 | 0.42 | −0.02 |
| 4.20 | −0.24 | −0.39 |
| 4.30 | −0.59 | −0.37 |
| 4.40 | −0.91 | −0.34 |
| 4.50 | −1.24 | −0.29 |
| 4.60 | −1.47 | −0.15 |
| 4.70 | −1.25 | 0.21 |
| 4.80 | −0.54 | 0.76 |
| 4.90 | 0.00 | 1.05 |
| 5.00 | −0.36 | 0.61 |
| 5.10 | −1.12 | −0.14 |
| 5.20 | −1.19 | −0.31 |
| 5.30 | −0.47 | 0.19 |
| 5.40 | −0.06 | 0.52 |
| 5.50 | −0.53 | 0.25 |
| 5.60 | −1.03 | −0.10 |
| 5.70 | −1.05 | −0.24 |
| 5.80 | −0.99 | −0.33 |
| 5.90 | −1.10 | −0.43 |
| 6.00 | −1.06 | −0.44 |
| 6.10 | −0.48 | −0.38 |
| 6.20 | 0.74 | −0.20 |
| 6.30 | 1.83 | 0.09 |
| 6.40 | 2.05 | 0.31 |
| 6.50 | 1.81 | 0.39 |
| 6.60 | 1.39 | 0.30 |
| 6.70 | 0.70 | −0.05 |
| 6.80 | −0.04 | −0.40 |
| 6.90 | −0.40 | −0.38 |
| 7.00 | −0.39 | −0.18 |
| 7.10 | −0.26 | −0.01 |
| 7.20 | −0.17 | 0.22 |
| 7.30 | −0.07 | 0.43 |
| 7.40 | 0.16 | 0.57 |
| 7.50 | 0.47 | 0.77 |
| 7.60 | 0.77 | 0.89 |
| 7.70 | 1.05 | 0.74 |
| 7.80 | 0.94 | 0.21 |
| 7.90 | 0.26 | −0.44 |
| 8.00 | −0.61 | −0.72 |

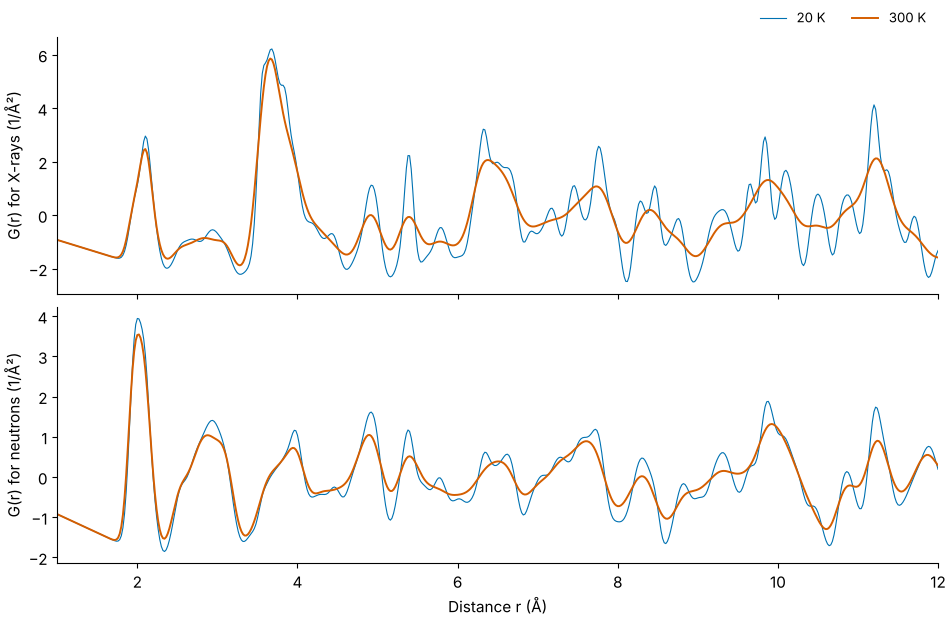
The reduced pair distribution function of F2 at 20 and 300 K, weighted for X-rays and for neutrons. The peaks' widths come from harmonic vibration alone, with no instrument's blur.

#### Kinetic energies and isotopes

An atom's kinetic energy K is half of its share of every mode's energy, and its mean force constant is its mass times its mean square angular frequency. K exceeds the classical 3kT/2 by an amount that, when hot, goes as the force constant over the mass, so among one element's sites the stiffest draws the heavy isotopes most. Modes too soft to count elsewhere are given their classical energy here. For a nominal isotope one unit heavier than the element's mean mass m, whether or not it has one, ln β = (K/kT − 3/2)/(m + 1), to first order in the mass. For the first site below at 300 K that is (50.634/25.852 − 1.5)/(16.00 + 1) = 26.98×10⁻³. Between two phases at equilibrium the difference of their 1000 ln β is the vibrational part of the fractionation, per thousand. In the heaviest elements the nucleus's size matters more.

| Element | Atoms | Nearest neighbour (Å) | K at 20 K (meV) | K at 300 K | K at 600 K | Force constant (N/m) | 1000 ln β at 300 K | At 600 K |
| --- | --- | --- | --- | --- | --- | --- | --- | --- |
| O | 2 | 2.101 | 35.987 | 50.634 | 83.865 | 164 | 26.98 | 7.18 |
| O | 2 | 2.069 | 37.211 | 51.575 | 84.405 | 178 | 29.12 | 7.79 |
| F | 2 | 1.963 | 28.810 | 46.507 | 81.591 | 123 | 14.95 | 3.90 |
| F | 2 | 1.993 | 27.056 | 45.668 | 81.139 | 109 | 13.33 | 3.47 |
| F | 2 | 1.983 | 27.209 | 45.788 | 81.207 | 112 | 13.56 | 3.53 |
| F | 2 | 1.961 | 29.230 | 46.723 | 81.708 | 127 | 15.37 | 4.02 |
| F | 2 | 1.923 | 29.926 | 47.616 | 82.232 | 144 | 17.09 | 4.52 |
| F | 2 | 1.996 | 23.685 | 44.329 | 80.430 | 88 | 10.74 | 2.78 |
| F | 2 | 2.001 | 24.214 | 44.581 | 80.565 | 92 | 11.22 | 2.91 |
| F | 2 | 1.969 | 29.977 | 46.919 | 81.799 | 130 | 15.75 | 4.10 |
| F | 2 | 1.920 | 30.242 | 47.704 | 82.275 | 145 | 17.26 | 4.56 |
| F | 2 | 1.969 | 30.102 | 46.982 | 81.834 | 131 | 15.87 | 4.14 |
| F | 2 | 2.106 | 24.664 | 44.730 | 80.637 | 94 | 11.51 | 2.98 |
| F | 2 | 2.125 | 24.716 | 44.832 | 80.693 | 96 | 11.71 | 3.03 |
| F | 2 | 1.921 | 22.910 | 44.237 | 80.400 | 87 | 10.56 | 2.75 |
| F | 2 | 1.919 | 23.152 | 44.383 | 80.481 | 89 | 10.84 | 2.83 |
| Mg | 2 | 1.920 | 32.890 | 48.781 | 82.835 | 207 | 15.29 | 4.03 |
| Mg | 2 | 1.923 | 32.611 | 48.627 | 82.750 | 204 | 15.05 | 3.97 |
| Mg | 2 | 1.983 | 30.757 | 47.658 | 82.220 | 183 | 13.57 | 3.56 |
| Mg | 2 | 1.919 | 30.692 | 47.511 | 82.134 | 179 | 13.35 | 3.50 |
| Mg | 2 | 1.921 | 31.098 | 47.703 | 82.236 | 183 | 13.64 | 3.58 |
| Sn | 2 | 2.106 | 11.458 | 40.498 | 78.439 | 168 | 0.56 | 0.14 |
| Sn | 2 | 2.125 | 11.263 | 40.444 | 78.410 | 162 | 0.54 | 0.14 |
| Sn | 2 | 2.101 | 12.363 | 40.613 | 78.500 | 179 | 0.59 | 0.15 |
| Sn | 2 | 2.069 | 12.364 | 40.650 | 78.521 | 184 | 0.60 | 0.16 |

### Limits

As a test, six supercells were drawn from the harmonic phonons' own distribution of displacements, with zero-point motion. This is the rms force that the harmonic constants miss in them, as a share of the whole, at the first of 100, 300 and 600 K where it passes 40%. The test's supercell is smaller than the phonons', and has harmonic constants of its own. A large share need not shift an element's mean frequency much.

| T (K) | All atoms of F2 | O | F | Mg | Sn |
| --- | --- | --- | --- | --- | --- |
| 600 | 49% | 62% | 42% | 43% | 59% |

The motion is harmonic, so the peaks are symmetric. These values have no error bar of their own. In F2 49% of the rms force at 600 K isn't harmonic, so its values at that temperature and above are rough. No separate long-range electric term is added to the phonons, so the splitting of longitudinal from transverse optical modes is missing at Γ and rough near it.

## Optical properties of Mg5Sn4O2F14 in polymorph F2

Values are for ordering F2-1 (Pc) alone. It stands for 100% of this polymorph's weight at 300 K, which includes any orderings that have no DFT of their own.

#### Set-up

The cell has 50 atoms, and these vectors in Å, which fix the axes x, y and z and all fractional coordinates: a₁ = (5.3908, -0.0002, 0.0006); a₂ = (0.0000, 9.8134, -0.0005); a₃ = (0.3976, 0.0008, 12.7315). The ground state is that of r²SCAN+rVV10 in VASP, at 600 eV on a 3×2×2 mesh, with 352 valence electrons.

```
       N       E                     dE             d eps       ncg     rms          rms(c)
DAV:   1    -0.490184411186E+03   -0.49018E+03   -0.87211E+00  6592   0.254E+01    0.190E+00
DAV:   2    -0.490271995071E+03   -0.87584E-01   -0.11463E+00  6896   0.858E+00    0.133E+00
DAV:   3    -0.490295607154E+03   -0.23612E-01   -0.25807E-01  7096   0.373E+00    0.750E-01
DAV:   4    -0.490295724653E+03   -0.11750E-03   -0.30499E-02  6832   0.188E+00    0.541E-01
DAV:   5    -0.490294838673E+03    0.88598E-03   -0.18914E-02  7032   0.111E+00    0.105E-01
DAV:   6    -0.490294813852E+03    0.24821E-04   -0.27238E-03  6624   0.494E-01    0.823E-02
DAV:   7    -0.490294485914E+03    0.32794E-03   -0.10466E-03  6504   0.313E-01    0.397E-02
DAV:   8    -0.490294263080E+03    0.22283E-03   -0.18781E-04  5232   0.180E-01    0.142E-02
DAV:   9    -0.490293997108E+03    0.26597E-03   -0.13956E-04  4096   0.974E-02    0.102E-02
DAV:  10    -0.490293988177E+03    0.89313E-05   -0.32441E-05  2824   0.825E-02
   1 F= -.49029399E+03 E0= -.49029399E+03  d E =-.113840E-18
```

Its density was then held while many empty bands were found on other meshes. ε₂ is the sum of the squared dipoles of all the vertical transitions at each energy, integrated by tetrahedra, and ε₁ follows from it by the Kramers–Kronig relation. This treats electrons and holes as independent, so it has no excitons, no local fields and no transitions that need a phonon. These are the optical run's main settings.

```
ENCUT = 600
NBANDS = 371
ISMEAR = -5
SIGMA = 0.03
METAGGA = R2SCAN
LUSE_VDW = True
BPARAM = 11.95
CPARAM = 0.0093
ICHARG = 11
LOPTICS = True
OMEGAMAX = 120
NEDOS = 12001
CSHIFT = 1e-06
```

#### Convergence

On the 3×2×2 mesh VASP's real part begins with the static tensor:

```
  frequency dependent      REAL DIELECTRIC FUNCTION (independent particle, no local field effects) density-density
     E(ev)        X           Y           Z          XY          YZ          ZX
    0.000000    3.510670    3.129259    3.056674   -0.000152   -0.000037    0.018760
```

On the 4×3×2 mesh VASP's real part begins with the static tensor:

```
  frequency dependent      REAL DIELECTRIC FUNCTION (independent particle, no local field effects) density-density
     E(ev)        X           Y           Z          XY          YZ          ZX
    0.000000    3.505756    3.133993    3.052262    0.000485    0.000443    0.019060
```

| Mesh | Distinct points | Bands | Complete to (eV) | Least direct gap (eV) | ε₁(0) along x | Along y | Along z | Mean |
| --- | --- | --- | --- | --- | --- | --- | --- | --- |
| 3×2×2 | 8 | 384 | 25.66 | 2.585 | 3.511 | 3.129 | 3.057 | 3.232 |
| 4×3×2 | 14 | 384 | 25.63 | 2.585 | 3.506 | 3.134 | 3.052 | 3.231 |

A run is complete up to its top band's lowest level, measured from the valence top. VASP rounds the number of bands up to suit its processors, so two meshes can have unlike numbers. The finer mesh is the one used from here on. As a check, the static limit was also summed directly from the dipoles at the mesh's points, as ε = 1 + (8π e²/V) Σ w r²/ΔE, where r² is the squared dipole as a mean over x, y and z, with e² = 14.400 eV Å, V = 673.52 Å³ and w each point's weight with its spins. That gives 3.236, against 3.231 from VASP. Up to 23 eV, where both runs are complete, this sum is 3.122 on the coarser mesh and 3.122 on the finer. The table shows how this sum and the oscillator strengths build up with the transitions' energy.

| Up to (eV) | ε₁(0) so far | Electrons' worth of strength |
| --- | --- | --- |
| 3 | 1.087 | 0.32 |
| 4 | 1.261 | 1.43 |
| 5 | 1.589 | 4.73 |
| 6 | 1.934 | 9.79 |
| 7 | 2.169 | 14.56 |
| 8 | 2.322 | 18.74 |
| 9 | 2.446 | 23.12 |
| 10 | 2.545 | 27.48 |
| 12 | 2.686 | 35.74 |
| 14 | 2.787 | 44.01 |
| 16 | 2.878 | 54.10 |
| 18 | 2.962 | 65.98 |
| 20 | 3.041 | 79.83 |
| 22 | 3.100 | 92.40 |
| 24 | 3.140 | 102.73 |
| 26 | 3.171 | 112.25 |
| 28 | 3.194 | 120.47 |
| 30 | 3.209 | 126.30 |
| all | 3.236 | 146.85 |

A complete set of bands would give about the cell's 352 electrons, so 205 are missing, all in transitions above 25.63 eV. One electron's strength at the energy ΔE adds (4π e² ħ²/mV)/ΔE² = 2.05 eV²/ΔE² to the static permittivity. So the permittivity here is too low, by at most 205 × 2.05/25.63² = 0.64, and by less as far as those transitions lie higher.

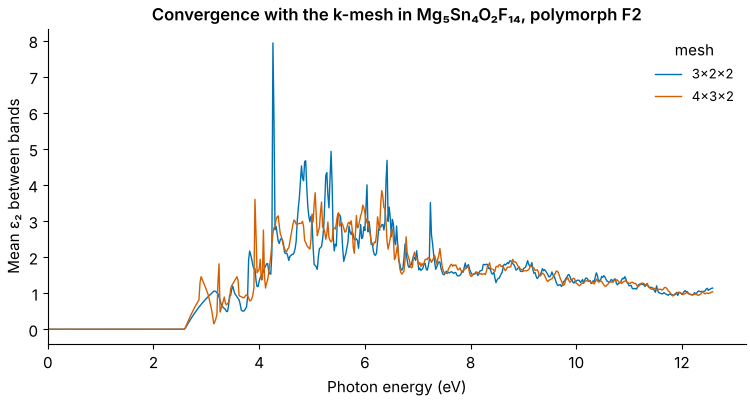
The mean ε₂ of transitions between bands on each k-mesh, as calculated, with no shift and no further smoothing.

#### The gap

The band edges were sought on the finer mesh and in a further run at the held density, at Γ and at the band edges' own points. These are VASP's levels in eV round the gap, where the edges and the least direct gap lie.

```
 k-point     1 :       0.0000    0.0000    0.0000
  band No.  band energies     occupation
    175       1.9095      2.00000
    176       2.7849      2.00000
    177       5.3700      0.00000
    178       5.9284      0.00000
 k-point     2 :       0.0000    0.0000    0.5000
  band No.  band energies     occupation
    175       1.9130      2.00000
    176       2.7742      2.00000
    177       5.3697      0.00000
    178       5.7835      0.00000
```

So r²SCAN+rVV10 has the valence top at Γ and the conduction bottom at (0, 0, 0.5), and its gap is 5.3697 − 2.7849 = 2.585 eV. The least direct gap is 2.585 eV, at Γ.

A semilocal functional tends to make gaps too narrow, so the levels were calculated again in the hybrid HSE06. A gap needs fewer k-points than a spectrum does. It was run at 500 eV on a 3×2×2 mesh, with the band edges' own points added at no weight where the mesh lacks them. r²SCAN was run first with the same settings and no rVV10, to give the starting orbitals and a gap to compare with.

```
 k-point     1 :       0.0000    0.0000    0.0000
  band No.  band energies     occupation
    175       1.9295      2.00000
    176       2.8022      2.00000
    177       5.4148      0.00000
    178       5.9834      0.00000
 k-point     5 :       0.0000    0.0000    0.5000
  band No.  band energies     occupation
    175       1.9329      2.00000
    176       2.7917      2.00000
    177       5.4146      0.00000
    178       5.8453      0.00000
```

Its gap is 5.4146 − 2.8022 = 2.612 eV, and its least direct gap among these few points 2.613 eV. The hybrid then took these settings and cycles.

```
ENCUT = 500
NBANDS = 192
GGA = PE
LHFCALC = True
HFSCREEN = 0.20787
PRECFOCK = Fast
```

```
       N       E                     dE             d eps       ncg     rms          rms(c)
DAV:   1    -0.316195526311E+03   -0.31620E+03   -0.82995E+00  4800   0.116E+01    0.113E+00
DAV:   2    -0.316301118918E+03   -0.10559E+00   -0.61271E-01  5816   0.694E+00    0.106E+00
DAV:   3    -0.316312982522E+03   -0.11864E-01   -0.29514E-02  5184   0.948E-01    0.841E-01
DAV:   4    -0.316317635086E+03   -0.46526E-02   -0.34988E-03  2680   0.619E-01    0.638E-01
DAV:   5    -0.316320156619E+03   -0.25215E-02   -0.15814E-03  2072   0.506E-01    0.480E-01
DAV:   6    -0.316321589031E+03   -0.14324E-02   -0.20898E-03  2144   0.507E-01    0.363E-01
DAV:   7    -0.316322504011E+03   -0.91498E-03   -0.17368E-03  2136   0.502E-01    0.272E-01
DAV:   8    -0.316323031420E+03   -0.52741E-03   -0.80786E-04  1792   0.436E-01    0.203E-01
DAV:   9    -0.316323353884E+03   -0.32246E-03   -0.73931E-04  1728   0.496E-01
   1 F= -.31632335E+03 E0= -.31632335E+03  d E =-.497469E-15
```

These are its levels at every point that was run.

```
 k-point     1 :       0.0000    0.0000    0.0000
  band No.  band energies     occupation
    175       1.5421      2.00000
    176       2.4887      2.00000
    177       5.5791      0.00000
    178       6.1582      0.00000
 k-point     2 :       0.3333    0.0000    0.0000
  band No.  band energies     occupation
    175       1.5197      2.00000
    176       2.0101      2.00000
    177       5.8099      0.00000
    178       6.1065      0.00000
 k-point     3 :       0.0000    0.5000    0.0000
  band No.  band energies     occupation
    175       2.1127      2.00000
    176       2.1704      2.00000
    177       5.8666      0.00000
    178       5.9667      0.00000
 k-point     4 :       0.3333    0.5000    0.0000
  band No.  band energies     occupation
    175       1.8039      2.00000
    176       1.9052      2.00000
    177       5.8812      0.00000
    178       5.9363      0.00000
 k-point     5 :       0.0000    0.0000    0.5000
  band No.  band energies     occupation
    175       1.5449      2.00000
    176       2.4789      2.00000
    177       5.5789      0.00000
    178       6.0223      0.00000
 k-point     6 :       0.3333    0.0000    0.5000
  band No.  band energies     occupation
    175       1.5317      2.00000
    176       1.9981      2.00000
    177       5.7962      0.00000
    178       6.1058      0.00000
 k-point     7 :       0.0000    0.5000    0.5000
  band No.  band energies     occupation
    175       2.1061      2.00000
    176       2.1673      2.00000
    177       5.8674      0.00000
    178       5.9663      0.00000
 k-point     8 :       0.3333    0.5000    0.5000
  band No.  band energies     occupation
    175       1.7966      2.00000
    176       1.9022      2.00000
    177       5.8807      0.00000
    178       5.9354      0.00000
```

The valence top lies at Γ and the conduction bottom at (0, 0, 0.5), so the gap is 5.5789 − 2.4887 = 3.090 eV. Among these points the least direct gap is 3.090 eV, at Γ. At the same settings the hybrid thus changes the gap by +0.478 eV. Those settings, with no rVV10, a lower cutoff and fewer points, take the gap from r²SCAN+rVV10's 2.585 to 2.612 eV, which no error bar here covers. Against the gap of the spectrum's own bands, HSE06's lies 3.0902 − 2.5848 = 0.5054 eV higher. Moving all their empty levels up by that puts their least direct gap at 2.585 + 0.505 = 3.09 eV.

For an error bar both were run again on a 2×1×1 mesh. First r²SCAN, then HSE06:

```
 k-point     1 :       0.0000    0.0000    0.0000
  band No.  band energies     occupation
    175       1.9300      2.00000
    176       2.8032      2.00000
    177       5.4155      0.00000
    178       5.9830      0.00000
 k-point     3 :       0.0000    0.0000    0.5000
  band No.  band energies     occupation
    175       1.9335      2.00000
    176       2.7928      2.00000
    177       5.4153      0.00000
    178       5.8447      0.00000
```

```
 k-point     1 :       0.0000    0.0000    0.0000
  band No.  band energies     occupation
    175       1.5353      2.00000
    176       2.4759      2.00000
    177       5.5933      0.00000
    178       6.1628      0.00000
 k-point     3 :       0.0000    0.0000    0.5000
  band No.  band energies     occupation
    175       1.5348      2.00000
    176       2.4629      2.00000
    177       5.5930      0.00000
    178       6.0243      0.00000
```

Here the gaps are 5.4153 − 2.8032 = 2.612 eV and 5.5930 − 2.4759 = 3.117 eV, so the hybrid's change is +0.505 eV. HSE06's gaps on the two meshes differ by |3.0902 − 3.1171| = 0.0269 eV.

Heavy atoms' orbitals make up part of the band edges, so r²SCAN was also run with spinors and spin–orbit coupling, self-consistently on a 2×2×1 mesh with the band edges' own points added. These are the edges without the coupling, and then with it, where each level holds one electron.

```
 k-point     1 :       0.0000    0.0000    0.0000
  band No.  band energies     occupation
    175       1.9281      2.00000
    176       2.8014      2.00000
    177       5.4137      0.00000
    178       5.9820      0.00000
 k-point     5 :       0.0000    0.0000    0.5000
  band No.  band energies     occupation
    175       1.9315      2.00000
    176       2.7909      2.00000
    177       5.4135      0.00000
    178       5.8440      0.00000
```

```
 k-point     1 :       0.0000    0.0000    0.0000
  band No.  band energies     occupation
    349       1.9254      1.00000
    350       1.9254      1.00000
    351       2.7959      1.00000
    352       2.7959      1.00000
    353       5.3968      0.00000
    354       5.3968      0.00000
    355       5.9601      0.00000
    356       5.9601      0.00000
 k-point     5 :       0.0000    0.0000    0.5000
  band No.  band energies     occupation
    349       1.9288      1.00000
    350       1.9288      1.00000
    351       2.7854      1.00000
    352       2.7854      1.00000
    353       5.3966      0.00000
    354       5.3966      0.00000
    355       5.8245      0.00000
    356       5.8245      0.00000
```

The gap goes from 5.4135 − 2.8014 = 2.612 eV to 5.3966 − 2.7959 = 2.601 eV, a change of -0.011 eV. Added to HSE06's gap, that gives 3.08 eV. The spectrum below leaves the coupling out.

#### Which transitions are allowed

A transition's oscillator strength along an axis is f = ΔE |r|² / (ħ²/2m), with r the dipole between its two states, read from VASP's file WAVEDER. It is added up over degenerate levels, for one spin. ħ²/2m is 3.810 eV Å². Here and below, physical constants are CODATA's. V1 is the highest filled band and C1 the lowest empty one. Here a transition counts as allowed if f reaches 0.05 along some axis, as forbidden if it stays under 0.001, and as weak in between. These are the lowest at the points of the further run, among those from at most the 11 highest filled bands to at most the 7 lowest empty ones, with r²SCAN+rVV10's own energies.

At Γ:

| ΔE (eV) | From | To | r² along x, y, z (Å²) | f along x | f along y | f along z | Kind |
| --- | --- | --- | --- | --- | --- | --- | --- |
| 2.585 | V1 (Sn s 39%, O p 24%, Sn p 18% and F p 17%) | C1 (Sn p 61%, F p 14% and Sn d 10%) | 3.2603, 0.0000, 0.0000 | 2.2121 | 0.0000 | 0.0000 | allowed |
| 3.143 | V1 (Sn s 39%, O p 24%, Sn p 18% and F p 17%) | C2 (Sn p 64%) | 0.0000, 0.0071, 0.0000 | 0.0000 | 0.0058 | 0.0000 | weak |
| 3.399 | V1 (Sn s 39%, O p 24%, Sn p 18% and F p 17%) | C3 (Sn p 58%, O p 15% and Sn d 11%) | 0.0000, 0.1104, 0.0000 | 0.0000 | 0.0985 | 0.0000 | allowed |
| 3.461 | V2 (Sn s 39%, O p 21%, F p 20% and Sn p 13%) | C1 (Sn p 61%, F p 14% and Sn d 10%) | 0.0000, 0.0000, 0.0000 | 0.0000 | 0.0000 | 0.0000 | forbidden |
| 3.545 | V1 (Sn s 39%, O p 24%, Sn p 18% and F p 17%) | C4 (Sn p 51%, F p 15%, Sn s 15% and F s 10%) | 0.0000, 0.0023, 0.0000 | 0.0000 | 0.0021 | 0.0000 | weak |
| 3.557 | V3 (Sn s 34%, F p 28%, O p 20% and Sn p 16%) | C1 (Sn p 61%, F p 14% and Sn d 10%) | 0.0114, 0.0000, 0.0012 | 0.0106 | 0.0000 | 0.0011 | weak |
| 3.786 | V4 (Sn s 32%, O p 27%, F p 20% and Sn p 18%) | C1 (Sn p 61%, F p 14% and Sn d 10%) | 0.0000, 0.0056, 0.0000 | 0.0000 | 0.0056 | 0.0000 | weak |
| 3.861 | V5 (Sn s 31%, F p 30%, O p 19% and Sn p 18%) | C1 (Sn p 61%, F p 14% and Sn d 10%) | 0.8823, 0.0000, 0.0021 | 0.8941 | 0.0000 | 0.0022 | allowed |
| 3.866 | V1 (Sn s 39%, O p 24%, Sn p 18% and F p 17%) | C5 (Sn p 56% and Sn s 11%) | 0.0000, 0.8683, 0.0000 | 0.0000 | 0.8810 | 0.0000 | allowed |
| 4.019 | V2 (Sn s 39%, O p 21%, F p 20% and Sn p 13%) | C2 (Sn p 64%) | 0.2608, 0.0000, 0.0014 | 0.2751 | 0.0000 | 0.0015 | allowed |
| 4.115 | V3 (Sn s 34%, F p 28%, O p 20% and Sn p 16%) | C2 (Sn p 64%) | 0.0000, 0.0004, 0.0000 | 0.0000 | 0.0005 | 0.0000 | forbidden |
| 4.253 | V1 (Sn s 39%, O p 24%, Sn p 18% and F p 17%) | C6 (Sn p 61%, Sn s 15% and F p 11%) | 0.0166, 0.0000, 0.0054 | 0.0185 | 0.0000 | 0.0060 | weak |

At (0, 0, 0.5):

| ΔE (eV) | From | To | r² along x, y, z (Å²) | f along x | f along y | f along z | Kind |
| --- | --- | --- | --- | --- | --- | --- | --- |
| 2.595 | V1 (Sn s 39%, O p 24%, Sn p 18% and F p 17%) | C1 (Sn p 61%, F p 14% and Sn d 10%) | 3.2860, 0.0000, 0.0000 | 2.2385 | 0.0000 | 0.0000 | allowed |
| 3.009 | V1 (Sn s 39%, O p 24%, Sn p 18% and F p 17%) | C2 (Sn p 65%) | 0.0000, 0.0010, 0.0000 | 0.0000 | 0.0008 | 0.0000 | forbidden |
| 3.414 | V1 (Sn s 39%, O p 24%, Sn p 18% and F p 17%) | C3 (Sn p 57%, O p 19% and Sn d 13%) | 0.0000, 0.0899, 0.0000 | 0.0000 | 0.0805 | 0.0000 | allowed |
| 3.457 | V2 (Sn s 39%, O p 21%, F p 20% and Sn p 13%) | C1 (Sn p 61%, F p 14% and Sn d 10%) | 0.0000, 0.0000, 0.0000 | 0.0000 | 0.0000 | 0.0000 | forbidden |
| 3.539 | V3 (Sn s 34%, F p 28%, O p 20% and Sn p 16%) | C1 (Sn p 61%, F p 14% and Sn d 10%) | 0.0118, 0.0000, 0.0014 | 0.0109 | 0.0000 | 0.0013 | weak |
| 3.582 | V1 (Sn s 39%, O p 24%, Sn p 18% and F p 17%) | C4 (Sn p 50%, F p 16%, Sn s 16% and F s 10%) | 0.0000, 0.0057, 0.0000 | 0.0000 | 0.0053 | 0.0000 | weak |
| 3.748 | V4 (Sn s 32%, O p 27%, F p 21% and Sn p 17%) | C1 (Sn p 61%, F p 14% and Sn d 10%) | 0.0000, 0.0064, 0.0000 | 0.0000 | 0.0063 | 0.0000 | weak |
| 3.870 | V2 (Sn s 39%, O p 21%, F p 20% and Sn p 13%) | C2 (Sn p 65%) | 0.0985, 0.0000, 0.0096 | 0.1001 | 0.0000 | 0.0097 | allowed |
| 3.870 | V5 (Sn s 31%, F p 30%, O p 19% and Sn p 18%) | C1 (Sn p 61%, F p 14% and Sn d 10%) | 0.8542, 0.0000, 0.0021 | 0.8677 | 0.0000 | 0.0022 | allowed |
| 3.953 | V3 (Sn s 34%, F p 28%, O p 20% and Sn p 16%) | C2 (Sn p 65%) | 0.0000, 0.0032, 0.0000 | 0.0000 | 0.0033 | 0.0000 | weak |
| 3.959 | V1 (Sn s 39%, O p 24%, Sn p 18% and F p 17%) | C5 (Sn p 56%, Sn s 14% and F p 11%) | 0.0000, 1.2941, 0.0000 | 0.0000 | 1.3447 | 0.0000 | allowed |
| 4.161 | V4 (Sn s 32%, O p 27%, F p 21% and Sn p 17%) | C2 (Sn p 65%) | 0.0028, 0.0000, 1.2917 | 0.0031 | 0.0000 | 1.4109 | allowed |

The lowest transition, at Γ, goes from Sn s 39%, O p 24%, Sn p 18% and F p 17% to Sn p 61%, F p 14% and Sn d 10%. It is allowed, with f = 2.212 along x.

#### The spectrum

These are rows of VASP's imaginary part, every 0.1 eV and then every 0.5, on the 4×3×2 mesh, from just under the gap, before any shift.

```
  frequency dependent IMAGINARY DIELECTRIC FUNCTION (independent particle, no local field effects) density-density
     E(ev)      X         Y         Z        XY        YZ        ZX
    2.300000    0.000000    0.000000    0.000000    0.000000    0.000000    0.000000
    2.400000    0.000000    0.000000    0.000000    0.000000    0.000000    0.000000
    2.500000    0.000000    0.000000    0.000000    0.000000    0.000000    0.000000
    2.600000    0.104505    0.000207    0.000096    0.000111   -0.000089   -0.000271
    2.700000    1.109300    0.002643    0.001177    0.001336   -0.001090   -0.002713
    2.800000    1.977752    0.005639    0.002437    0.002721   -0.002259   -0.004489
    2.900000    4.341294    0.022291    0.008390   -0.000963    0.000819   -0.006043
    3.000000    3.250240    0.026571    0.014075   -0.003528    0.002958   -0.004298
    3.100000    1.522756    0.056957    0.023608    0.044207    0.004430   -0.003683
    3.200000    0.977616    0.220588    0.027296    0.297230    0.009854   -0.004142
    3.300000    1.414179    0.569201    0.039710    0.125752    0.002935   -0.027367
    3.400000    1.627420    0.450655    0.049856   -0.069831    0.007047   -0.053437
    3.500000    3.198181    0.498568    0.086453   -0.021186   -0.000223   -0.144328
    3.600000    3.909361    0.475412    0.124337    0.025630   -0.004411   -0.152884
    3.700000    2.011707    0.416588    0.177512   -0.015067    0.002058   -0.116795
    3.800000    1.770712    0.393198    0.498153   -0.132433   -0.025112    0.147956
    3.900000    2.450278    0.562607    0.369259   -0.017677    0.030707    0.273265
    4.000000    2.852743    1.572716    0.572873   -0.063204    0.016367    0.128622
    4.100000    1.507781    1.391844    0.696899    0.019739    0.008354    0.052921
    4.200000    2.297654    2.266914    0.864853   -0.071417    0.078550   -0.007539
    4.300000    4.101741    3.771917    0.494047   -0.045287    0.105947   -0.071336
    4.400000    3.227922    4.138728    0.523072    0.007692   -0.044389   -0.015615
    4.500000    2.046378    3.898556    0.561681    0.082198   -0.027890   -0.086799
    4.600000    1.506243    3.716932    2.540147    0.041360   -0.034090   -0.162643
    4.700000    0.745319    3.317767    4.688348    0.033365   -0.045968   -0.209127
    4.800000    0.836063    3.238178    4.746894    0.101968   -0.063679   -0.228411
    4.900000    1.176788    3.344394    2.423715    0.221533   -0.048094   -0.233826
    5.000000    3.242042    4.625838    2.680666   -1.257420    0.247782   -0.596452
    5.100000    1.610893    3.761290    2.327958    0.004759    0.116362   -0.090086
    5.200000    2.384770    2.828115    3.253442   -0.355516    0.094626    0.181039
    5.300000    3.287075    2.723337    3.481465   -0.431365    0.128139    0.368953
    5.400000    3.044124    2.283089    3.280446    0.013176   -0.004966    0.394311
    5.500000    3.799733    2.053214    4.071495    0.210517   -0.054302    0.388508
    5.600000    2.845324    1.442797    4.135655    0.146708   -0.045517    0.717051
    5.700000    2.897317    1.803531    4.213894   -0.053313   -0.101907    0.639340
    5.800000    1.894404    1.834344    2.462864   -0.125444   -0.039648    0.090911
    5.900000    3.292541    2.926300    2.774155   -0.078063   -0.053452   -0.149979
    6.000000    3.496954    3.505725    2.790278   -0.064782   -0.031072    0.148075
    6.100000    2.526950    2.572228    2.929725    0.045320    0.000574    0.223226
    6.200000    2.042479    2.013042    2.880517    0.038929    0.056536    0.317446
    6.300000    2.316573    3.254604    4.965207   -0.056162   -0.191348    0.437356
    6.400000    1.852876    3.211704    3.741525   -0.111183    0.162710    0.026656
    6.500000    1.830033    3.116947    3.134725    0.008333    0.017537   -0.152098
    6.600000    1.722669    2.723894    2.064940    0.052764    0.029830   -0.262962
    6.700000    1.267872    1.718813    1.609704   -0.008838   -0.039918   -0.112170
    6.800000    2.161502    2.089081    1.977872    0.037620   -0.029809    0.050344
    6.900000    1.287390    1.877275    1.961022   -0.007277    0.020230   -0.015143
    7.000000    1.598091    1.864495    2.156148    0.044754   -0.029032   -0.153754
    7.100000    1.892120    1.704304    1.792050   -0.003262    0.035304   -0.172557
    7.200000    1.666285    2.017948    2.259388    0.001986   -0.015859   -0.172011
    7.300000    1.706692    2.321359    1.876755   -0.022155   -0.008537   -0.035265
    7.400000    2.059026    2.396288    1.703931   -0.015523   -0.060514   -0.036366
    7.500000    1.703262    1.558530    1.426400    0.020284   -0.027908   -0.089218
    7.600000    1.707526    1.662780    1.770506    0.009124    0.046908   -0.078324
    7.700000    1.724405    1.581713    1.942115    0.017307    0.026648   -0.091103
    7.800000    1.568265    1.458711    2.131589    0.028085   -0.022764   -0.098803
    7.900000    1.346907    1.627410    2.082589    0.006368    0.018937   -0.111501
    8.000000    1.282720    1.342628    1.818959   -0.008884    0.008493   -0.130586
    8.100000    1.456243    1.201343    2.014531    0.010011    0.010867    0.021642
    8.200000    1.570701    1.197280    1.886742    0.000091    0.006862   -0.062235
    8.300000    1.695623    1.324075    1.819460    0.001246    0.013064    0.138239
    8.400000    1.717095    1.360054    1.913793    0.022072   -0.001058    0.086023
    8.500000    1.759322    1.424594    1.997323   -0.019797   -0.017506    0.061709
    8.600000    1.912535    1.623415    1.742546    0.003220   -0.011288   -0.111652
    8.700000    1.905822    1.543231    1.710202    0.003385    0.018059    0.024908
    8.800000    1.949724    1.549861    2.369285   -0.009704    0.013317    0.117277
    8.900000    1.963098    1.469822    1.797156   -0.007741    0.021771    0.160479
    9.000000    1.882405    1.375667    1.559778   -0.015066   -0.008840    0.100447
    9.100000    1.799782    1.341218    1.720296    0.014242   -0.028418    0.115316
    9.200000    1.809315    1.253187    2.060226    0.014767   -0.002119    0.068679
    9.300000    1.502976    1.312040    1.546042   -0.005911    0.009276    0.042785
    9.400000    1.430644    1.254914    1.768981   -0.009573   -0.004120    0.016237
    9.500000    1.213100    1.102462    1.698469    0.005624    0.004527    0.000050
    9.600000    1.403656    1.204792    1.946558    0.004839   -0.009121    0.086974
    9.700000    1.214088    1.301151    1.624884   -0.025855   -0.012481    0.089092
    9.800000    1.261109    1.240133    1.586521   -0.013174   -0.002266    0.017657
    9.900000    1.112477    1.251551    1.614532    0.000378    0.004078    0.102942
   10.000000    1.168217    1.186362    1.381968   -0.001972    0.022887    0.019066
   10.100000    1.053720    1.244500    1.522783   -0.000086    0.013175    0.011560
   10.200000    1.139797    1.342340    1.564046    0.003724   -0.006066   -0.026269
   10.300000    1.179213    1.289078    1.472145   -0.008199   -0.013054    0.039502
   10.400000    1.262279    1.277972    1.561532    0.014523   -0.022531    0.034826
   10.500000    1.189902    1.274429    1.356256   -0.000593   -0.004727    0.103461
   10.600000    1.115120    1.190766    1.468497    0.009827   -0.009195    0.054523
   10.700000    1.330893    1.130937    1.513671    0.009154    0.005607    0.033509
   10.800000    1.353577    1.168938    1.396172    0.005181   -0.021528    0.052340
   10.900000    1.448978    1.291740    1.220282   -0.047234    0.014072   -0.015825
   11.000000    1.291799    1.291142    1.245679    0.000050   -0.010953   -0.038348
   11.100000    1.212133    1.255597    1.296758   -0.009816   -0.022266   -0.035909
   11.200000    1.091360    1.230106    1.329835   -0.013773    0.020226   -0.032602
   11.300000    1.105434    1.336869    1.275350   -0.007504    0.046650   -0.036487
   11.400000    1.191195    1.154837    1.080734    0.005895    0.004634    0.017318
   11.500000    1.267489    1.090263    1.059059   -0.011403   -0.011876    0.028576
   11.600000    1.157753    1.119537    1.071246    0.010956   -0.010086    0.086476
   11.700000    1.177423    1.099960    1.166161   -0.001265    0.022929    0.081336
   11.800000    1.017035    1.041025    0.862298    0.016118    0.025487    0.063874
   11.900000    1.040422    1.084335    0.864265    0.017415    0.009311    0.038905
   12.000000    0.964237    1.084599    0.841700   -0.005153    0.000447    0.047051
   12.100000    0.916707    1.228269    0.951658   -0.010700   -0.013881    0.032973
   12.200000    0.872084    1.112744    0.837842   -0.012527    0.000855    0.015262
   12.300000    0.894284    1.056186    0.863102    0.000387    0.009631    0.029218
   12.400000    0.997117    1.254661    0.954482   -0.029587    0.010952    0.000958
   12.500000    0.975310    1.099434    0.901581   -0.006267    0.003531    0.004002
   13.000000    1.030171    1.188297    1.020670   -0.007234    0.003431    0.090348
   13.500000    1.046348    1.015162    0.960702    0.011416    0.005699   -0.011416
   14.000000    1.168309    1.117683    0.927711   -0.015671    0.014672   -0.028898
   14.500000    1.090187    1.152370    0.959214    0.000468   -0.000319    0.003200
   15.000000    1.188326    1.226951    0.936574   -0.007935    0.000409    0.033579
   15.500000    1.200685    1.092810    1.035632   -0.000424   -0.004814   -0.003043
   16.000000    1.258332    1.027449    0.979934    0.000247   -0.004694   -0.044526
   16.500000    1.252760    0.960957    1.018943    0.010084    0.002758   -0.001285
   17.000000    1.265909    1.014011    1.085062   -0.003453   -0.008398   -0.038390
   17.500000    1.144377    1.157997    1.151146    0.003495   -0.000241   -0.030337
   18.000000    1.199332    1.238205    1.292324   -0.000278   -0.010117   -0.037165
   18.500000    1.245172    1.139665    1.201901   -0.010276    0.008734   -0.061853
   19.000000    1.139289    1.180688    1.146296    0.000782    0.001738    0.014165
   19.500000    1.208145    1.074139    1.132227   -0.001236   -0.011059    0.033900
   20.000000    1.059039    1.074145    1.174738   -0.002817   -0.007610   -0.000982
   20.500000    1.163889    1.058506    1.120374   -0.005470    0.005328    0.009503
   21.000000    0.937494    0.891623    0.903889    0.001835   -0.003882   -0.006488
   21.500000    0.936803    0.875066    0.841701    0.003263    0.001918   -0.000940
   22.000000    0.828129    0.759647    0.797299    0.002122   -0.001832   -0.017350
   22.500000    0.785960    0.809365    0.833018   -0.000581   -0.003587    0.076761
   23.000000    0.699127    0.681257    0.717678    0.008695    0.004875    0.049898
   23.500000    0.626742    0.648149    0.713408   -0.002369    0.000409    0.051817
   24.000000    0.753975    0.667420    0.682020    0.003724   -0.000850    0.007304
```

Every transition under 30 eV was moved up by the 0.505 eV that brings the gap to HSE06's, with its dipole kept, and ε₁ was found again. That takes the mean static permittivity from 3.23 to 3.08, with principal values from 2.92 to 3.31.

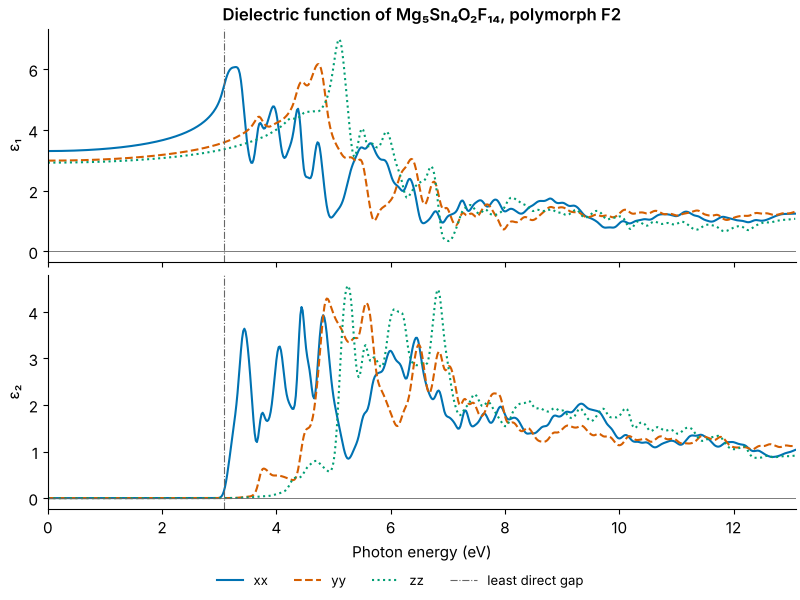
The real (top) and imaginary (bottom) diagonal parts of the dielectric tensor from independent transitions in r²SCAN+rVV10, moved up by 0.51 eV to HSE06's gap, smoothed by 0.05 eV.

The table gives the tensor that results, in the axes above, each value as a mean over 0.02 eV. The complex index is n + ik = √ε, the absorption coefficient is α = 4πk/λ, and the reflectance face on is |(√ε − 1)/(√ε + 1)|². In the table n, k and α are those of the mean of the tensor's diagonal, and R is the mean over its three principal polarisations.

| Energy (eV) | ε₁ xx | ε₁ yy | ε₁ zz | ε₁ xy | ε₁ xz | ε₁ yz | ε₂ xx | ε₂ yy | ε₂ zz | ε₂ xy | ε₂ xz | ε₂ yz | n | k | α (1/µm) | R (%) |
| --- | --- | --- | --- | --- | --- | --- | --- | --- | --- | --- | --- | --- | --- | --- | --- | --- |
| 0.0 | 3.31 | 2.99 | 2.93 | 0.00 | 0.02 | 0.00 | 0.00 | 0.00 | 0.00 | 0.00 | 0.00 | 0.00 | 1.754 | 0.000 | 0.00 | 7.5 |
| 0.5 | 3.33 | 3.00 | 2.93 | 0.00 | 0.02 | 0.00 | 0.00 | 0.00 | 0.00 | 0.00 | 0.00 | 0.00 | 1.757 | 0.000 | 0.00 | 7.5 |
| 1.0 | 3.38 | 3.03 | 2.96 | 0.00 | 0.02 | 0.00 | 0.00 | 0.00 | 0.00 | 0.00 | 0.00 | 0.00 | 1.768 | 0.000 | 0.00 | 7.7 |
| 1.5 | 3.48 | 3.09 | 3.01 | 0.00 | 0.02 | 0.00 | 0.00 | 0.00 | 0.00 | 0.00 | 0.00 | 0.00 | 1.787 | 0.000 | 0.00 | 8.0 |
| 2.0 | 3.66 | 3.18 | 3.08 | 0.00 | 0.02 | 0.00 | 0.00 | 0.00 | 0.00 | 0.00 | 0.00 | 0.00 | 1.818 | 0.000 | 0.00 | 8.4 |
| 2.1 | 3.71 | 3.20 | 3.09 | 0.00 | 0.02 | 0.00 | 0.00 | 0.00 | 0.00 | 0.00 | 0.00 | 0.00 | 1.827 | 0.000 | 0.00 | 8.5 |
| 2.2 | 3.77 | 3.23 | 3.11 | 0.00 | 0.02 | 0.00 | 0.00 | 0.00 | 0.00 | 0.00 | 0.00 | 0.00 | 1.836 | 0.000 | 0.00 | 8.7 |
| 2.3 | 3.83 | 3.26 | 3.13 | 0.00 | 0.02 | 0.00 | 0.00 | 0.00 | 0.00 | 0.00 | 0.00 | 0.00 | 1.846 | 0.000 | 0.00 | 8.8 |
| 2.4 | 3.91 | 3.29 | 3.16 | 0.00 | 0.02 | 0.00 | 0.00 | 0.00 | 0.00 | 0.00 | 0.00 | 0.00 | 1.857 | 0.000 | 0.00 | 9.0 |
| 2.5 | 3.99 | 3.32 | 3.18 | 0.00 | 0.02 | 0.00 | 0.00 | 0.00 | 0.00 | 0.00 | 0.00 | 0.00 | 1.870 | 0.000 | 0.00 | 9.2 |
| 2.6 | 4.10 | 3.35 | 3.20 | 0.00 | 0.02 | 0.00 | 0.00 | 0.00 | 0.00 | 0.00 | 0.00 | 0.00 | 1.884 | 0.000 | 0.00 | 9.4 |
| 2.7 | 4.22 | 3.39 | 3.23 | 0.00 | 0.02 | 0.00 | 0.00 | 0.00 | 0.00 | 0.00 | 0.00 | 0.00 | 1.901 | 0.000 | 0.00 | 9.6 |
| 2.8 | 4.38 | 3.44 | 3.26 | 0.00 | 0.02 | 0.00 | 0.00 | 0.00 | 0.00 | 0.00 | 0.00 | 0.00 | 1.922 | 0.000 | 0.00 | 9.9 |
| 2.9 | 4.59 | 3.48 | 3.30 | 0.00 | 0.02 | 0.00 | 0.00 | 0.00 | 0.00 | 0.00 | 0.00 | 0.00 | 1.947 | 0.000 | 0.00 | 10.3 |
| 3.0 | 4.91 | 3.54 | 3.33 | 0.00 | 0.02 | 0.00 | 0.00 | 0.00 | 0.00 | 0.00 | 0.00 | 0.00 | 1.981 | 0.000 | 0.00 | 10.7 |
| 3.1 | 5.61 | 3.60 | 3.37 | 0.00 | 0.02 | 0.00 | 0.08 | 0.00 | 0.00 | 0.00 | 0.00 | 0.00 | 2.048 | 0.007 | 0.20 | 11.6 |
| 3.2 | 6.07 | 3.67 | 3.42 | 0.00 | 0.01 | 0.00 | 1.06 | 0.00 | 0.00 | 0.00 | 0.00 | 0.00 | 2.096 | 0.084 | 2.74 | 12.4 |
| 3.3 | 6.04 | 3.76 | 3.47 | 0.00 | 0.02 | 0.00 | 1.93 | 0.01 | 0.00 | 0.00 | 0.00 | 0.00 | 2.109 | 0.153 | 5.13 | 12.8 |
| 3.4 | 5.65 | 3.87 | 3.52 | 0.00 | 0.02 | 0.01 | 4.20 | 0.02 | 0.01 | 0.00 | -0.01 | 0.00 | 2.112 | 0.334 | 11.51 | 14.3 |
| 3.5 | 3.27 | 3.99 | 3.58 | 0.02 | 0.02 | 0.01 | 3.31 | 0.03 | 0.01 | 0.00 | 0.00 | 0.00 | 1.923 | 0.291 | 10.31 | 12.6 |
| 3.6 | 2.59 | 4.19 | 3.65 | 0.05 | 0.01 | 0.00 | 1.63 | 0.05 | 0.02 | 0.04 | 0.00 | 0.00 | 1.870 | 0.152 | 5.55 | 10.3 |
| 3.7 | 5.27 | 4.73 | 3.72 | -0.20 | 0.00 | 0.00 | 0.90 | 0.20 | 0.03 | 0.27 | 0.00 | 0.01 | 2.140 | 0.088 | 3.32 | 13.2 |
| 3.8 | 4.14 | 4.23 | 3.79 | -0.04 | -0.02 | 0.00 | 1.36 | 0.55 | 0.04 | 0.14 | -0.03 | 0.00 | 2.020 | 0.160 | 6.17 | 11.9 |
| 3.9 | 4.59 | 4.10 | 3.89 | -0.03 | -0.02 | 0.00 | 1.60 | 0.45 | 0.05 | -0.07 | -0.05 | 0.01 | 2.055 | 0.170 | 6.74 | 12.4 |
| 4.0 | 4.68 | 4.22 | 4.01 | 0.03 | 0.02 | 0.00 | 3.15 | 0.50 | 0.09 | -0.03 | -0.14 | 0.00 | 2.096 | 0.297 | 12.06 | 14.0 |
| 4.1 | 2.70 | 4.33 | 4.14 | -0.01 | 0.14 | 0.00 | 3.56 | 0.47 | 0.12 | 0.02 | -0.15 | 0.00 | 1.961 | 0.353 | 14.68 | 14.1 |
| 4.2 | 3.33 | 4.50 | 4.33 | -0.04 | 0.23 | 0.00 | 2.03 | 0.42 | 0.18 | -0.01 | -0.12 | 0.00 | 2.025 | 0.216 | 9.20 | 12.7 |
| 4.3 | 3.65 | 4.80 | 4.37 | 0.03 | 0.32 | 0.02 | 1.79 | 0.38 | 0.49 | -0.12 | 0.14 | -0.02 | 2.078 | 0.213 | 9.28 | 13.0 |
| 4.4 | 7.04 | 5.74 | 4.43 | 0.23 | 0.40 | 0.04 | 2.35 | 0.54 | 0.38 | -0.02 | 0.27 | 0.03 | 2.406 | 0.226 | 10.10 | 17.3 |
| 4.5 | 2.32 | 5.66 | 4.70 | -0.06 | -0.30 | -0.07 | 2.88 | 1.53 | 0.55 | -0.06 | 0.14 | 0.02 | 2.093 | 0.395 | 18.01 | 15.5 |
| 4.6 | 1.07 | 5.53 | 4.58 | -0.03 | 0.08 | 0.04 | 3.20 | 1.51 | 0.73 | 0.03 | -0.19 | 0.01 | 1.984 | 0.457 | 21.30 | 16.6 |
| 4.7 | 4.01 | 6.16 | 4.60 | -0.02 | -0.09 | 0.03 | 2.15 | 2.22 | 0.86 | -0.07 | 0.00 | 0.08 | 2.253 | 0.387 | 18.44 | 16.1 |
| 4.8 | 2.80 | 6.06 | 4.74 | 0.08 | -0.07 | -0.12 | 4.19 | 3.73 | 0.59 | -0.05 | -0.07 | 0.09 | 2.223 | 0.639 | 31.07 | 19.1 |
| 4.9 | 1.06 | 4.29 | 5.05 | 0.10 | -0.02 | -0.05 | 3.33 | 4.23 | 0.54 | 0.00 | -0.03 | -0.04 | 1.983 | 0.681 | 33.82 | 18.7 |
| 5.0 | 1.20 | 3.66 | 6.00 | 0.06 | -0.07 | -0.02 | 2.08 | 3.92 | 0.55 | 0.08 | -0.08 | -0.03 | 1.981 | 0.552 | 27.95 | 16.5 |
| 5.1 | 1.41 | 3.36 | 7.45 | 0.00 | -0.08 | -0.02 | 1.54 | 3.72 | 2.36 | 0.04 | -0.15 | -0.03 | 2.106 | 0.603 | 31.17 | 16.5 |
| 5.2 | 1.83 | 3.01 | 5.69 | 0.01 | 0.03 | 0.00 | 0.80 | 3.36 | 4.64 | 0.04 | -0.21 | -0.05 | 2.011 | 0.729 | 38.45 | 15.2 |
| 5.3 | 2.70 | 3.13 | 3.80 | 0.01 | 0.09 | 0.02 | 0.83 | 3.25 | 4.74 | 0.10 | -0.23 | -0.06 | 1.944 | 0.756 | 40.60 | 15.6 |
| 5.4 | 3.10 | 2.78 | 3.26 | -0.10 | 0.19 | 0.09 | 1.17 | 3.42 | 2.44 | 0.21 | -0.24 | -0.05 | 1.856 | 0.632 | 34.58 | 13.7 |
| 5.5 | 3.65 | 3.28 | 4.47 | -0.57 | 0.25 | 0.15 | 2.29 | 4.11 | 2.61 | -0.62 | -0.42 | 0.14 | 2.079 | 0.722 | 40.27 | 17.0 |
| 5.6 | 3.31 | 1.74 | 2.76 | 0.27 | 0.60 | 0.07 | 1.70 | 4.03 | 2.49 | -0.02 | -0.12 | 0.11 | 1.786 | 0.767 | 43.52 | 15.5 |
| 5.7 | 3.12 | 0.62 | 3.41 | -0.14 | 0.27 | -0.28 | 2.67 | 3.03 | 3.38 | -0.21 | 0.27 | 0.14 | 1.766 | 0.857 | 49.53 | 17.5 |
| 5.8 | 3.07 | 1.45 | 3.43 | -0.06 | 0.62 | -0.01 | 2.97 | 2.53 | 3.15 | -0.29 | 0.28 | 0.05 | 1.812 | 0.796 | 46.78 | 15.5 |
| 5.9 | 3.19 | 1.49 | 4.19 | 0.23 | 0.37 | -0.02 | 2.89 | 2.26 | 3.00 | -0.01 | 0.38 | -0.01 | 1.867 | 0.728 | 43.50 | 15.1 |
| 6.0 | 2.43 | 1.63 | 3.62 | 0.05 | 0.28 | -0.06 | 3.59 | 1.99 | 4.04 | 0.22 | 0.45 | -0.04 | 1.825 | 0.878 | 53.42 | 16.3 |
| 6.1 | 2.15 | 2.05 | 2.71 | -0.13 | 0.06 | -0.08 | 2.88 | 1.47 | 4.15 | 0.15 | 0.71 | -0.05 | 1.725 | 0.821 | 50.75 | 14.4 |
| 6.2 | 1.87 | 2.72 | 2.46 | -0.20 | -0.31 | -0.01 | 2.93 | 1.78 | 4.17 | -0.04 | 0.64 | -0.10 | 1.750 | 0.845 | 53.12 | 15.6 |
| 6.3 | 2.61 | 2.87 | 1.61 | -0.03 | -0.42 | 0.04 | 1.97 | 1.83 | 2.66 | -0.12 | 0.13 | -0.05 | 1.667 | 0.645 | 41.20 | 12.2 |
| 6.4 | 2.19 | 3.17 | 2.09 | 0.01 | -0.25 | 0.06 | 3.25 | 2.86 | 2.77 | -0.08 | -0.14 | -0.06 | 1.781 | 0.831 | 53.92 | 15.7 |
| 6.5 | 0.82 | 2.14 | 2.17 | 0.17 | -0.01 | 0.07 | 3.52 | 3.48 | 2.79 | -0.06 | 0.12 | -0.03 | 1.643 | 0.994 | 65.48 | 18.1 |
| 6.6 | 0.94 | 1.27 | 2.17 | 0.03 | -0.04 | 0.12 | 2.52 | 2.61 | 2.91 | 0.06 | 0.22 | 0.00 | 1.503 | 0.893 | 59.72 | 15.2 |
| 6.7 | 1.05 | 2.17 | 3.10 | -0.11 | -0.05 | -0.02 | 2.16 | 2.06 | 3.00 | 0.06 | 0.23 | 0.05 | 1.629 | 0.738 | 50.14 | 13.2 |
| 6.8 | 1.65 | 2.55 | 2.65 | -0.08 | -0.34 | 0.02 | 2.19 | 3.14 | 4.56 | -0.05 | 0.36 | -0.13 | 1.773 | 0.929 | 64.00 | 16.8 |
| 6.9 | 0.63 | 1.06 | 0.14 | -0.01 | -0.37 | -0.02 | 2.06 | 3.33 | 3.85 | -0.12 | 0.02 | 0.17 | 1.369 | 1.125 | 78.66 | 20.2 |
| 7.0 | 1.31 | 1.81 | 0.42 | 0.01 | -0.29 | -0.06 | 1.79 | 3.01 | 3.12 | 0.00 | -0.14 | 0.02 | 1.427 | 0.925 | 65.63 | 15.8 |
| 7.1 | 1.39 | 1.16 | 0.75 | 0.01 | -0.20 | -0.01 | 1.67 | 2.67 | 2.04 | 0.03 | -0.25 | 0.02 | 1.322 | 0.804 | 57.89 | 12.5 |
| 7.2 | 1.47 | 1.00 | 1.10 | 0.01 | -0.01 | -0.04 | 1.28 | 1.72 | 1.61 | -0.01 | -0.11 | -0.04 | 1.252 | 0.615 | 44.88 | 8.3 |
| 7.3 | 1.42 | 0.94 | 1.44 | 0.04 | -0.04 | 0.02 | 2.34 | 2.39 | 2.00 | 0.00 | 0.04 | -0.02 | 1.386 | 0.809 | 59.87 | 12.8 |
| 7.4 | 1.42 | 1.44 | 1.72 | 0.06 | -0.31 | 0.00 | 1.34 | 1.87 | 1.95 | -0.01 | -0.01 | 0.02 | 1.382 | 0.622 | 46.62 | 8.8 |
| 7.5 | 1.60 | 0.96 | 1.25 | -0.03 | -0.02 | 0.04 | 1.63 | 1.93 | 2.19 | 0.06 | -0.19 | -0.04 | 1.336 | 0.718 | 54.56 | 10.7 |
| 7.6 | 1.77 | 1.38 | 1.27 | 0.00 | -0.10 | -0.02 | 1.84 | 1.71 | 1.80 | 0.01 | -0.16 | 0.03 | 1.376 | 0.648 | 49.90 | 9.3 |
| 7.7 | 1.32 | 1.71 | 1.36 | -0.02 | 0.03 | -0.01 | 1.69 | 2.01 | 2.23 | 0.01 | -0.18 | -0.01 | 1.400 | 0.705 | 55.02 | 10.5 |
| 7.8 | 1.78 | 1.34 | 1.23 | -0.03 | 0.08 | -0.03 | 1.68 | 2.32 | 1.88 | -0.02 | -0.04 | 0.00 | 1.394 | 0.702 | 55.51 | 10.6 |
| 7.9 | 1.77 | 1.22 | 1.28 | -0.01 | -0.01 | -0.03 | 2.01 | 2.35 | 1.70 | 0.00 | -0.03 | -0.05 | 1.396 | 0.724 | 57.97 | 11.0 |
| 8.0 | 1.25 | 0.71 | 1.45 | -0.01 | -0.01 | 0.07 | 1.72 | 1.59 | 1.45 | 0.02 | -0.08 | -0.03 | 1.242 | 0.639 | 51.79 | 9.0 |
| 8.1 | 1.46 | 1.06 | 1.86 | 0.05 | 0.03 | 0.04 | 1.72 | 1.64 | 1.75 | -0.02 | -0.09 | 0.05 | 1.361 | 0.625 | 51.32 | 9.0 |
| 8.2 | 1.34 | 0.92 | 1.72 | -0.01 | 0.06 | -0.02 | 1.74 | 1.61 | 1.95 | 0.02 | -0.09 | 0.03 | 1.331 | 0.664 | 55.19 | 9.6 |
| 8.3 | 1.22 | 1.13 | 1.55 | 0.00 | 0.05 | 0.02 | 1.56 | 1.42 | 2.09 | 0.02 | -0.10 | -0.02 | 1.310 | 0.645 | 54.29 | 8.9 |
| 8.4 | 1.45 | 1.12 | 1.56 | -0.02 | 0.09 | 0.01 | 1.34 | 1.60 | 2.07 | 0.01 | -0.11 | 0.02 | 1.331 | 0.628 | 53.43 | 8.7 |
| 8.5 | 1.47 | 1.01 | 1.23 | -0.01 | 0.16 | 0.00 | 1.31 | 1.35 | 1.83 | -0.01 | -0.13 | 0.01 | 1.260 | 0.594 | 51.21 | 7.9 |
| 8.6 | 1.68 | 1.22 | 1.36 | 0.00 | 0.08 | -0.01 | 1.46 | 1.19 | 2.00 | 0.01 | 0.04 | 0.01 | 1.327 | 0.584 | 50.87 | 7.9 |
| 8.7 | 1.63 | 1.34 | 1.33 | 0.00 | 0.13 | -0.01 | 1.56 | 1.19 | 1.88 | 0.00 | -0.06 | 0.01 | 1.330 | 0.579 | 51.09 | 7.8 |
| 8.8 | 1.88 | 1.58 | 1.40 | 0.02 | 0.20 | -0.02 | 1.64 | 1.30 | 1.81 | 0.00 | 0.12 | 0.01 | 1.394 | 0.568 | 50.66 | 8.0 |
| 8.9 | 1.57 | 1.38 | 1.21 | 0.00 | 0.02 | -0.01 | 1.73 | 1.36 | 1.93 | 0.02 | 0.10 | 0.00 | 1.335 | 0.628 | 56.61 | 8.7 |
| 9.0 | 1.64 | 1.42 | 1.35 | -0.01 | -0.03 | 0.02 | 1.76 | 1.49 | 1.98 | -0.03 | 0.08 | -0.03 | 1.369 | 0.636 | 58.02 | 9.0 |
| 9.1 | 1.50 | 1.37 | 1.17 | 0.03 | -0.02 | -0.04 | 1.90 | 1.60 | 1.74 | -0.01 | -0.10 | 0.00 | 1.333 | 0.656 | 60.53 | 9.2 |
| 9.2 | 1.61 | 1.30 | 1.31 | -0.02 | 0.20 | -0.02 | 1.85 | 1.55 | 1.72 | 0.01 | 0.00 | 0.03 | 1.345 | 0.635 | 59.18 | 8.9 |
| 9.3 | 1.43 | 1.35 | 1.29 | 0.00 | 0.11 | -0.03 | 1.99 | 1.54 | 2.22 | -0.01 | 0.13 | 0.02 | 1.361 | 0.705 | 66.41 | 10.3 |
| 9.4 | 1.13 | 1.09 | 1.10 | 0.00 | 0.03 | 0.01 | 1.98 | 1.50 | 1.80 | -0.01 | 0.16 | 0.01 | 1.262 | 0.697 | 66.36 | 9.9 |
| 9.5 | 1.11 | 1.13 | 1.20 | 0.00 | 0.01 | -0.01 | 1.90 | 1.38 | 1.58 | -0.01 | 0.10 | -0.01 | 1.251 | 0.648 | 62.35 | 8.8 |
| 9.6 | 1.00 | 1.30 | 1.36 | 0.02 | -0.04 | -0.01 | 1.85 | 1.35 | 1.74 | 0.01 | 0.13 | -0.02 | 1.278 | 0.644 | 62.66 | 8.9 |
| 9.7 | 0.76 | 1.09 | 1.29 | -0.02 | -0.03 | 0.01 | 1.83 | 1.28 | 1.99 | 0.02 | 0.06 | 0.00 | 1.233 | 0.690 | 67.79 | 9.8 |
| 9.8 | 0.78 | 1.16 | 0.93 | -0.02 | -0.02 | 0.01 | 1.53 | 1.35 | 1.66 | 0.00 | 0.05 | 0.01 | 1.173 | 0.646 | 64.14 | 8.8 |
| 9.9 | 0.74 | 1.07 | 1.09 | 0.01 | -0.01 | 0.00 | 1.46 | 1.27 | 1.78 | -0.01 | 0.02 | 0.00 | 1.174 | 0.642 | 64.39 | 8.7 |
| 10.0 | 0.94 | 1.26 | 1.19 | 0.00 | 0.02 | -0.01 | 1.27 | 1.12 | 1.71 | 0.00 | 0.00 | 0.00 | 1.205 | 0.567 | 57.45 | 7.1 |
| 10.1 | 0.99 | 1.44 | 1.12 | -0.01 | 0.04 | -0.01 | 1.42 | 1.21 | 1.96 | 0.00 | 0.09 | -0.01 | 1.248 | 0.612 | 62.70 | 8.2 |
| 10.2 | 0.88 | 1.25 | 0.57 | 0.00 | -0.06 | 0.00 | 1.24 | 1.34 | 1.68 | -0.02 | 0.09 | -0.01 | 1.136 | 0.626 | 64.71 | 8.7 |
| 10.3 | 1.07 | 1.28 | 1.14 | 0.02 | -0.03 | 0.01 | 1.24 | 1.24 | 1.53 | -0.01 | 0.03 | 0.00 | 1.211 | 0.551 | 57.55 | 6.8 |
| 10.4 | 1.07 | 1.32 | 0.96 | 0.00 | 0.02 | 0.00 | 1.12 | 1.24 | 1.61 | 0.00 | 0.09 | 0.01 | 1.192 | 0.554 | 58.45 | 6.9 |
| 10.5 | 1.03 | 1.18 | 0.78 | 0.00 | -0.10 | -0.02 | 1.20 | 1.24 | 1.44 | 0.00 | 0.03 | 0.02 | 1.147 | 0.563 | 59.90 | 7.1 |
| 10.6 | 1.09 | 1.35 | 1.06 | 0.01 | -0.03 | 0.01 | 1.06 | 1.23 | 1.49 | 0.00 | 0.01 | 0.01 | 1.201 | 0.525 | 56.40 | 6.3 |
| 10.7 | 1.21 | 1.32 | 0.91 | 0.00 | -0.03 | -0.02 | 1.13 | 1.34 | 1.56 | 0.00 | -0.02 | -0.01 | 1.208 | 0.557 | 60.35 | 7.0 |
| 10.8 | 1.21 | 1.20 | 0.93 | 0.00 | 0.04 | -0.01 | 1.17 | 1.28 | 1.46 | -0.01 | 0.03 | -0.02 | 1.189 | 0.549 | 60.05 | 6.7 |
| 10.9 | 1.18 | 1.23 | 0.92 | 0.01 | 0.05 | 0.00 | 1.26 | 1.29 | 1.54 | 0.01 | 0.02 | -0.02 | 1.196 | 0.569 | 62.92 | 7.2 |
| 11.0 | 1.12 | 1.14 | 0.86 | 0.00 | -0.01 | 0.00 | 1.21 | 1.28 | 1.37 | 0.00 | 0.11 | 0.00 | 1.162 | 0.555 | 61.83 | 6.8 |
| 11.1 | 1.28 | 1.27 | 1.03 | 0.01 | -0.04 | 0.01 | 1.11 | 1.17 | 1.45 | 0.01 | 0.06 | -0.01 | 1.207 | 0.515 | 57.93 | 6.1 |
| 11.2 | 1.35 | 1.27 | 0.91 | -0.01 | -0.03 | 0.00 | 1.32 | 1.14 | 1.52 | 0.01 | 0.04 | 0.01 | 1.213 | 0.546 | 61.98 | 6.8 |
| 11.3 | 1.16 | 1.32 | 0.70 | -0.01 | -0.09 | -0.01 | 1.37 | 1.18 | 1.45 | 0.00 | 0.07 | -0.01 | 1.174 | 0.567 | 64.98 | 7.4 |
| 11.4 | 1.20 | 1.39 | 0.71 | 0.01 | -0.11 | 0.00 | 1.41 | 1.30 | 1.25 | -0.04 | -0.01 | 0.01 | 1.186 | 0.555 | 64.17 | 7.2 |
| 11.5 | 1.02 | 1.20 | 0.88 | -0.02 | -0.06 | 0.01 | 1.31 | 1.28 | 1.24 | 0.00 | -0.03 | -0.02 | 1.157 | 0.552 | 64.34 | 6.7 |
| 11.6 | 0.96 | 1.16 | 0.89 | 0.01 | -0.01 | 0.03 | 1.23 | 1.27 | 1.31 | -0.01 | -0.04 | -0.02 | 1.146 | 0.555 | 65.22 | 6.8 |
| 11.7 | 1.06 | 1.25 | 0.86 | -0.01 | 0.01 | 0.04 | 1.10 | 1.22 | 1.32 | -0.01 | -0.03 | 0.02 | 1.155 | 0.525 | 62.26 | 6.2 |
| 11.8 | 1.19 | 1.08 | 0.63 | 0.02 | 0.01 | 0.00 | 1.10 | 1.34 | 1.30 | -0.01 | -0.03 | 0.04 | 1.128 | 0.552 | 66.03 | 7.0 |
| 11.9 | 1.08 | 1.01 | 0.68 | -0.01 | 0.06 | -0.01 | 1.19 | 1.15 | 1.09 | 0.01 | 0.01 | 0.01 | 1.093 | 0.523 | 63.06 | 6.3 |
| 12.0 | 1.04 | 1.10 | 0.79 | 0.01 | 0.05 | -0.01 | 1.24 | 1.10 | 1.04 | -0.01 | 0.04 | -0.01 | 1.110 | 0.508 | 61.77 | 5.8 |
| 12.1 | 1.02 | 1.15 | 0.83 | 0.00 | 0.03 | 0.01 | 1.16 | 1.11 | 1.07 | 0.01 | 0.08 | -0.01 | 1.118 | 0.497 | 60.90 | 5.6 |
| 12.2 | 0.98 | 1.17 | 0.73 | 0.00 | 0.00 | 0.03 | 1.17 | 1.11 | 1.17 | 0.00 | 0.08 | 0.02 | 1.111 | 0.519 | 64.23 | 6.1 |
| 12.3 | 0.95 | 1.16 | 0.69 | 0.01 | -0.04 | -0.01 | 1.02 | 1.04 | 0.88 | 0.02 | 0.06 | 0.03 | 1.070 | 0.457 | 56.94 | 5.0 |
| 12.4 | 1.06 | 1.29 | 0.87 | -0.01 | -0.02 | -0.01 | 1.03 | 1.09 | 0.87 | 0.02 | 0.04 | 0.01 | 1.127 | 0.442 | 55.56 | 4.6 |
| 12.5 | 1.00 | 1.20 | 0.94 | -0.02 | -0.04 | -0.01 | 0.97 | 1.10 | 0.85 | 0.00 | 0.05 | 0.00 | 1.112 | 0.438 | 55.47 | 4.4 |
| 12.6 | 1.06 | 1.27 | 0.94 | -0.01 | -0.05 | 0.00 | 0.91 | 1.19 | 0.95 | -0.01 | 0.04 | -0.01 | 1.136 | 0.448 | 57.20 | 4.7 |
| 12.7 | 1.14 | 1.19 | 1.00 | -0.01 | -0.03 | 0.00 | 0.88 | 1.13 | 0.84 | -0.01 | 0.01 | 0.00 | 1.133 | 0.418 | 53.85 | 4.1 |
| 12.8 | 1.21 | 1.20 | 1.00 | 0.00 | -0.03 | 0.00 | 0.90 | 1.07 | 0.87 | 0.00 | 0.03 | 0.01 | 1.144 | 0.414 | 53.71 | 4.1 |
| 12.9 | 1.24 | 1.25 | 1.03 | 0.00 | -0.03 | -0.01 | 0.98 | 1.21 | 0.94 | -0.02 | 0.01 | 0.01 | 1.172 | 0.446 | 58.36 | 4.7 |
| 13.0 | 1.23 | 1.25 | 1.07 | 0.01 | -0.05 | -0.01 | 0.98 | 1.11 | 0.90 | -0.01 | 0.01 | 0.00 | 1.169 | 0.426 | 56.10 | 4.3 |
| 13.5 | 1.24 | 1.10 | 1.08 | 0.02 | 0.02 | 0.01 | 1.03 | 1.20 | 1.03 | -0.01 | 0.09 | 0.00 | 1.165 | 0.465 | 63.69 | 5.0 |
| 14.0 | 1.25 | 1.14 | 1.05 | 0.02 | -0.05 | 0.00 | 1.03 | 1.00 | 0.95 | 0.01 | -0.01 | 0.01 | 1.153 | 0.432 | 61.31 | 4.4 |
| 14.5 | 1.30 | 1.18 | 1.11 | -0.01 | -0.09 | 0.01 | 1.14 | 1.09 | 0.93 | -0.01 | -0.02 | 0.02 | 1.181 | 0.445 | 65.41 | 4.7 |
| 15.0 | 1.17 | 1.14 | 1.12 | 0.01 | 0.00 | -0.02 | 1.11 | 1.16 | 0.97 | 0.00 | 0.00 | 0.00 | 1.166 | 0.463 | 70.41 | 4.9 |
| 15.5 | 1.22 | 1.03 | 1.17 | 0.00 | 0.01 | -0.01 | 1.17 | 1.22 | 0.93 | -0.01 | 0.03 | 0.00 | 1.169 | 0.474 | 74.43 | 5.2 |
| 16.0 | 1.21 | 0.94 | 1.16 | 0.00 | -0.04 | 0.00 | 1.21 | 1.11 | 1.04 | 0.00 | 0.00 | 0.00 | 1.157 | 0.483 | 78.32 | 5.3 |
| 16.5 | 1.21 | 0.98 | 1.17 | -0.01 | -0.05 | 0.00 | 1.25 | 1.02 | 0.97 | 0.00 | -0.04 | 0.00 | 1.157 | 0.467 | 78.10 | 5.0 |
| 17.0 | 1.00 | 1.01 | 1.18 | 0.00 | -0.05 | 0.00 | 1.24 | 0.95 | 1.01 | 0.01 | 0.00 | 0.00 | 1.134 | 0.472 | 81.26 | 5.1 |
| 17.5 | 0.94 | 1.10 | 1.17 | 0.00 | -0.04 | 0.00 | 1.26 | 1.02 | 1.09 | 0.00 | -0.04 | -0.01 | 1.144 | 0.490 | 86.92 | 5.5 |
| 18.0 | 0.86 | 1.10 | 1.12 | 0.00 | 0.02 | 0.00 | 1.17 | 1.16 | 1.16 | 0.01 | -0.03 | 0.00 | 1.137 | 0.513 | 93.62 | 5.9 |
| 18.5 | 0.92 | 0.96 | 0.90 | -0.01 | 0.01 | 0.00 | 1.20 | 1.24 | 1.31 | 0.00 | -0.03 | 0.00 | 1.115 | 0.562 | 105.33 | 6.9 |
| 19.0 | 0.79 | 0.86 | 0.94 | 0.00 | 0.02 | 0.00 | 1.23 | 1.13 | 1.18 | -0.01 | -0.07 | 0.01 | 1.078 | 0.549 | 105.65 | 6.7 |
| 19.5 | 0.65 | 0.75 | 0.79 | 0.00 | 0.05 | 0.01 | 1.16 | 1.19 | 1.16 | 0.00 | 0.00 | 0.00 | 1.026 | 0.570 | 112.59 | 7.4 |
| 20.0 | 0.64 | 0.67 | 0.71 | 0.00 | 0.00 | -0.01 | 1.19 | 1.07 | 1.12 | 0.00 | 0.03 | -0.01 | 0.997 | 0.565 | 114.53 | 7.4 |
| 20.5 | 0.63 | 0.60 | 0.63 | 0.00 | 0.03 | 0.00 | 1.06 | 1.09 | 1.17 | 0.00 | -0.01 | -0.01 | 0.971 | 0.569 | 118.32 | 7.7 |
| 21.0 | 0.53 | 0.52 | 0.50 | 0.00 | -0.01 | 0.00 | 1.16 | 1.06 | 1.12 | 0.00 | 0.01 | 0.00 | 0.934 | 0.595 | 126.64 | 8.8 |
| 21.5 | 0.49 | 0.54 | 0.51 | 0.00 | 0.03 | 0.00 | 0.94 | 0.89 | 0.90 | 0.00 | -0.01 | 0.00 | 0.884 | 0.517 | 112.67 | 7.4 |
| 22.0 | 0.37 | 0.47 | 0.49 | 0.00 | 0.04 | 0.01 | 0.94 | 0.88 | 0.85 | 0.00 | 0.00 | 0.00 | 0.848 | 0.523 | 116.61 | 8.1 |
| 22.5 | 0.42 | 0.47 | 0.50 | 0.00 | 0.03 | 0.00 | 0.83 | 0.76 | 0.80 | 0.00 | -0.02 | 0.00 | 0.834 | 0.479 | 109.29 | 7.2 |
| 23.0 | 0.37 | 0.43 | 0.51 | 0.00 | 0.01 | 0.01 | 0.78 | 0.80 | 0.82 | 0.00 | 0.07 | -0.01 | 0.821 | 0.489 | 113.92 | 7.7 |
| 23.5 | 0.44 | 0.48 | 0.50 | 0.00 | 0.03 | 0.01 | 0.68 | 0.68 | 0.71 | 0.00 | 0.04 | 0.00 | 0.808 | 0.427 | 101.80 | 6.4 |
| 24.0 | 0.46 | 0.44 | 0.47 | 0.00 | -0.01 | 0.00 | 0.63 | 0.66 | 0.73 | 0.00 | 0.05 | 0.00 | 0.796 | 0.421 | 102.35 | 6.4 |
| 24.5 | 0.47 | 0.48 | 0.47 | 0.00 | -0.02 | 0.00 | 0.73 | 0.65 | 0.69 | 0.00 | 0.01 | 0.00 | 0.808 | 0.427 | 105.98 | 6.3 |
| 25.0 | 0.42 | 0.47 | 0.45 | 0.00 | -0.01 | 0.00 | 0.53 | 0.55 | 0.65 | 0.00 | 0.00 | 0.00 | 0.766 | 0.376 | 95.37 | 6.0 |

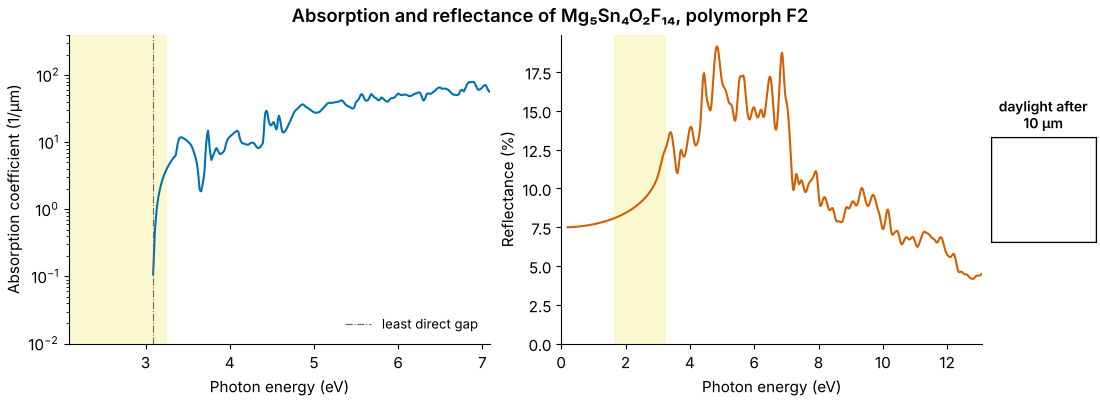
The absorption coefficient of the mean permittivity (left), and the reflectance face on as a mean over polarisations, smoothed by 0.05 eV (middle), moved up by 0.51 eV to HSE06's gap. Yellow marks the visible range. The square is the colour of daylight after 10 µm of the crystal, with no loss to reflection.

Daylight that has passed 10 µm of the crystal has the CIELAB coordinates L* 100, a* 0, b* 0, which is colourless. With no shift it has L* 99, a* -27, b* 90, which is yellow. Daylight and the eye are the CIE's standards, D65 and the observer of 1931. Excitons, which are left out, absorb below the gap, and so could colour it.

These are the most prominent peaks of the mean ε₂ between bands below 13 eV, after smoothing by 0.1 eV. The shares are those of the transitions within 0.25 eV of each, by the shells on which they start and end.

| Energy (eV) | ε₂ | Largest shares |
| --- | --- | --- |
| 3.44 | 1.01 | Sn s → Sn p 23%, O p → Sn p 15% and F p → Sn p 12% |
| 6.46 | 2.99 | O p → Sn p 18%, Sn s → Sn p 16% and F p → Sn p 14% |

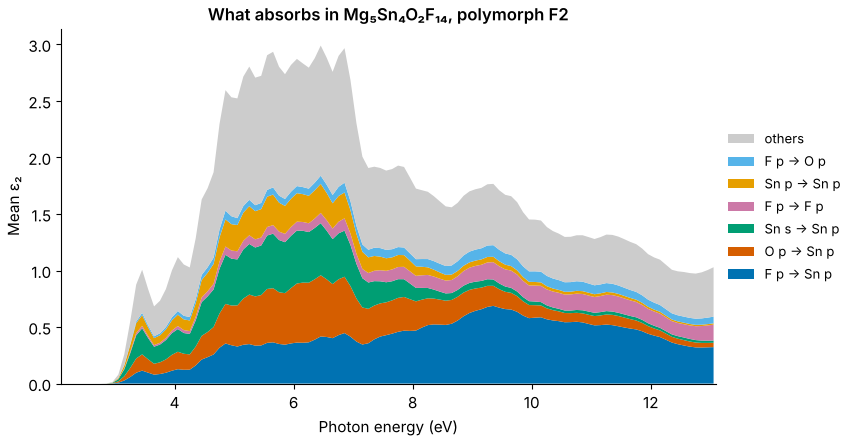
The mean ε₂, moved up by 0.51 eV to HSE06's gap, smoothed by 0.1 eV and split by the shells on which its transitions start and end. The shares are those at the coarser mesh's points, by the states' weights in the atoms' spheres.

#### Energy loss and films

A fast electron loses energy in proportion to −Im(1/ε), which peaks at a plasmon, where ε₁ passes through zero. A peak at which ε₁ stays far from zero comes from transitions between bands, and the main plasmon can lie above the range shown. Local fields, which are left out, move such peaks, and transitions above 30 eV count here only by their static part. The curve is highest near the end of its range, and isn't reliable there, since local fields can damp such a rise strongly and the calculated bands are running out.

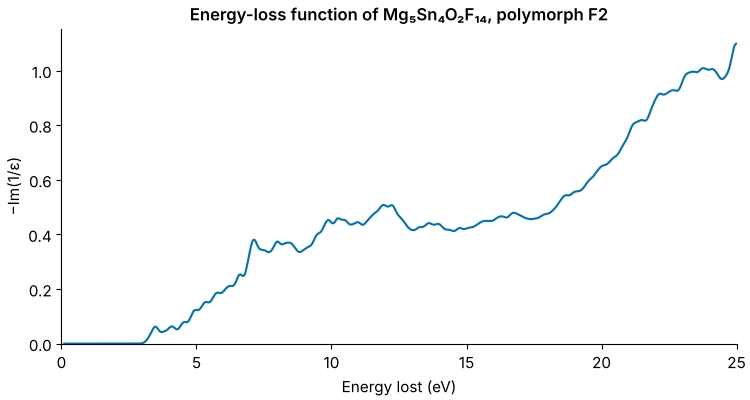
The loss function of the mean permittivity, as fast electrons would see it at small angles, moved up by 0.51 eV to HSE06's gap, smoothed by 0.1 eV.

A free-standing film of thickness d passes the share |(1 − r²) e^(iδ) / (1 − r² e^(2iδ))|² of the light, with r = (√ε − 1)/(√ε + 1) and δ = 2π √ε d/λ. The table gives it in %, for the mean permittivity.

| Wavelength (nm) | 50 nm | 200 nm | 1000 nm |
| --- | --- | --- | --- |
| 193 | 5.1 | 0.0 | 0.0 |
| 248 | 20.9 | 0.3 | 0.0 |
| 355 | 43.4 | 9.9 | 0.0 |
| 405 | 63.5 | 99.9 | 98.3 |
| 486 | 71.6 | 69.3 | 79.2 |
| 589 | 78.1 | 83.8 | 87.3 |
| 656 | 81.3 | 96.1 | 71.7 |
| 1064 | 91.6 | 78.5 | 78.5 |
| 1550 | 95.8 | 74.1 | 82.9 |
| 2500 | 98.3 | 82.6 | 75.6 |

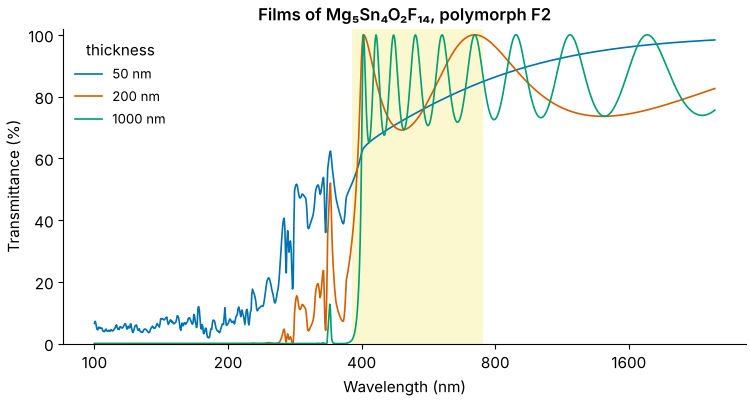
The transmittance of free-standing films of fine grains, with their interference fringes, moved up by 0.51 eV to HSE06's gap. Yellow marks the visible range.

#### Refractive index

Under the gap the principal indices are the roots of the tensor's eigenvalues, and the birefringence is the greatest less the least. The lattice's part, which lowers the index in the infrared, is left out.

| Wavelength (nm) | Least | Middle | Greatest | Mean | Birefringence |
| --- | --- | --- | --- | --- | --- |
| 486 | 1.786 | 1.826 | 2.011 | 1.875 | 0.224 |
| 589 | 1.759 | 1.790 | 1.927 | 1.825 | 0.169 |
| 656 | 1.749 | 1.777 | 1.901 | 1.809 | 0.153 |
| 1064 | 1.724 | 1.746 | 1.846 | 1.772 | 0.122 |
| 1550 | 1.717 | 1.737 | 1.831 | 1.762 | 0.115 |
| 2500 | 1.713 | 1.733 | 1.824 | 1.756 | 0.111 |
| 5000 | 1.711 | 1.731 | 1.820 | 1.754 | 0.109 |

The Abbe number is (n₅₈₉ − 1)/(n₄₈₆ − n₆₅₆) = 0.8255/0.06563 = 13. Infrared phonons and excitons, which are missing, would both lower it.

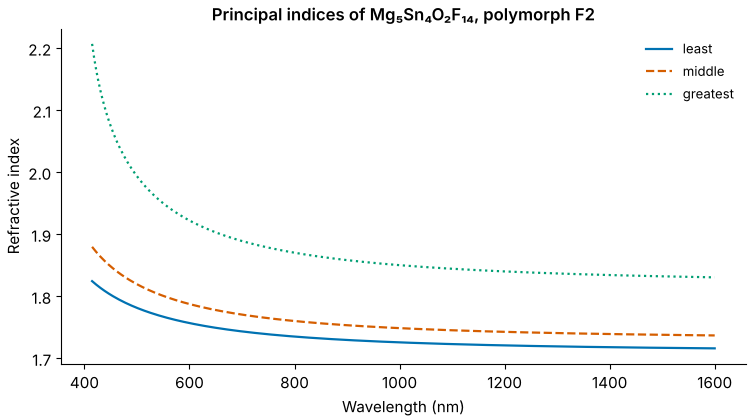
The three principal refractive indices where the crystal doesn't absorb by direct transitions, moved up by 0.51 eV to HSE06's gap. The lattice's part is left out.

Up to 2.32 eV the mean permittivity fits Sellmeier's form n² = 2.0958 + 0.9797 λ²/(λ² − 0.07333), with λ in µm, and misses by 2.4e-04 as a root mean square. From it come the group index, n − λ dn/dλ, and the dispersion of the group velocity, λ³/(2πc²) d²n/dλ². The lattice's part, which turns the dispersion negative in the infrared, is left out.

| Wavelength (nm) | Index | Group index | Dispersion (fs²/mm) |
| --- | --- | --- | --- |
| 589 | 1.827 | 2.009 | 755 |
| 656 | 1.810 | 1.944 | 583 |
| 1064 | 1.773 | 1.814 | 251 |
| 1550 | 1.762 | 1.781 | 154 |
| 2500 | 1.757 | 1.764 | 90 |

#### Excitons

The gap is indirect, so this is the exciton between the two band edges, and not the one that light makes directly. The band structure's run gave the edges' curvatures along x, y and z, as inverse masses in units of the free electron's: 1.438, 0.892, 0.105 for holes and 1.228, 0.829, 0.010 for electrons. Their means are 0.812 and 0.689, so the reduced mass is μ = 1/(0.812 + 0.689) = 0.666. With the electronic permittivity ε = 3.08, the hydrogen model binds an exciton by 13.606 eV × μ/ε² = 959 meV, at a radius of 0.529 Å × ε/μ = 2.4 Å. That radius is under 8 Å, the least at which the model is trusted here, so the number only says that the exciton is tightly bound.

#### As a solar absorber

A film of thickness d with a mirror behind it absorbs the share 1 − exp(−2αd) of each energy in the standard spectrum AM1.5G (ASTM G173, 1000 W/m²), which gives its short-circuit current J. Its dark current is taken as the emission of a perfect absorber with its gap of 3.0902 eV, without spin–orbit coupling, at 300 K: J₀ = 2πq (kT)³ (x² + 2x + 2) exp(−x)/(h³c²) = 4.86e-46 mA/cm², with q the electron's charge and x the gap over kT. So a weak edge lowers the current, and isn't allowed to raise the open-circuit voltage, V = kT ln(J/J₀ + 1)/q. The efficiency is the greatest power on the diode's curve, J × V × the fill factor, over the sunlight's. All the sunlight above the gap would give 1.4 mA/cm² and 3.6%, which is Shockley and Queisser's limit. Defects, reflection and transport are left out.

| Thickness (nm) | J (mA/cm²) | Share of the light above the gap (%) | V (V) | Fill factor | Efficiency (%) |
| --- | --- | --- | --- | --- | --- |
| 50 | 0.54 | 39 | 2.682 | 0.946 | 1.4 |
| 100 | 0.81 | 58 | 2.692 | 0.946 | 2.1 |
| 200 | 1.06 | 75 | 2.699 | 0.946 | 2.7 |
| 500 | 1.25 | 89 | 2.703 | 0.946 | 3.2 |
| 1000 | 1.32 | 94 | 2.704 | 0.946 | 3.4 |
| 2000 | 1.36 | 97 | 2.705 | 0.946 | 3.5 |
| 5000 | 1.39 | 99 | 2.706 | 0.946 | 3.6 |

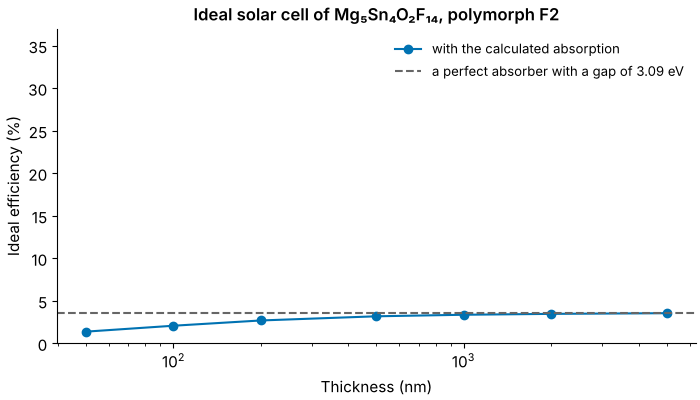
An ideal solar cell's efficiency against the film's thickness, with two passes of the light and a perfect absorber's dark current.

#### Error bars

Each value was found again from the coarser mesh's spectrum, and with the gap raised by its own error bar. Its error bar is the root of the sum of the two changes' squares. That covers the sampling of the Brillouin zone alone, and not along a₃, where both meshes have the same count. The last column has each value with r²SCAN+rVV10's own gap, and so shows how much it hangs on the functional. Neither covers excitons, local fields or the lattice's motion.

|  | Finer mesh | Coarser mesh | Gap raised by its error bar | ± | With no shift |
| --- | --- | --- | --- | --- | --- |
| Mean electronic permittivity after the shift | 3.075 | 3.077 | 3.068 | 0.008 | 3.231 |
| Least principal permittivity | 2.925 | 2.928 | 2.919 | 0.007 | 3.051 |
| Greatest principal permittivity | 3.309 | 3.315 | 3.299 | 0.012 | 3.507 |
| Mean index at 589 nm | 1.8255 | 1.8245 | 1.8221 | 0.0036 | 1.9043 |
| Birefringence at 589 nm without local fields | 0.1685 | 0.1646 | 0.1661 | 0.0047 | 0.2393 |
| Abbe number | 12.6 | 13.1 | 12.9 | 0.6 | – |
| Energy at which absorption first reaches 1 per µm (eV) | 3.133 | 3.146 | 3.159 | 0.030 | 2.635 |
| Absorption 0.5 eV above the least direct gap (1/µm) | 6.14 | 8.72 | 6.18 | 2.58 | 5.22 |
| Absorption 1 eV above the least direct gap (1/µm) | 14.74 | 9.16 | 14.90 | 5.58 | 12.97 |
| Ideal solar efficiency of a 500 nm film (%) | 3.19 | 3.11 | 3.01 | 0.19 | 9.75 |
| Ideal solar efficiency of a 2 µm film (%) | 3.47 | 3.43 | 3.24 | 0.23 | 10.64 |
| Solar limit of a perfect absorber with the same gap (%) | 3.58 | 3.58 | 3.32 | 0.26 | 10.96 |
| Reflectance at 589 nm (%) | 8.54 | 8.53 | 8.49 | 0.05 | 9.70 |

The error bar of HSE06's gaps is the 0.0269 eV between its two meshes, and covers the mesh alone.

#### Limits

The shift rests on HSE06. Another hybrid can give another gap, which the error bars don't cover.

The exciton's radius is too small for the hydrogen model, so its binding is only a rough size.

Local fields differ between the axes, so they can change the birefringence by far more than its error bar here. A self-consistent response to a field includes them, and this spectrum doesn't.



Further known sources of error: the limited number of empty bands.

## Carrier masses of Mg5Sn4O2F14 (F2)

The bands are VASP's, in r²SCAN, with a Hubbard U where the polymorph has one.

The values are those of state F2-1, which stands for the polymorph.

### The bands

The cell, in Å, is the one relaxed in r²SCAN+rVV10, with 50 atoms. Tensors below are in its Cartesian frame, directions in square brackets are the nearest short multiples of its vectors, within 8°, and k-points are fractions of its reciprocal vectors.

```
    5.3908    -0.0002     0.0006
    0.0000     9.8134    -0.0005
    0.3976     0.0008    12.7315
```

The density was found in r²SCAN without spin–orbit coupling, in VASP, with plane waves to 500 eV on a 5×3×2 mesh. rVV10, which serves the forces, is left out.

VASP printed these iterations, with the energy, its change and the residuals:

```
       N       E                     dE             d eps       ncg     rms          rms(c)
DAV:   1    -0.502610428839E+03   -0.50261E+03   -0.73774E+00 12128   0.260E+01    0.218E+00
DAV:   2    -0.502695143190E+03   -0.84714E-01   -0.13893E+00 13456   0.117E+01    0.128E+00
DAV:   3    -0.502709525294E+03   -0.14382E-01   -0.22151E-01 14024   0.295E+00    0.896E-01
DAV:   4    -0.502717436611E+03   -0.79113E-02   -0.25748E-02 13920   0.153E+00    0.627E-01
DAV:   5    -0.502719191196E+03   -0.17546E-02   -0.19285E-02 13208   0.109E+00    0.142E-01
DAV:   6    -0.502719004180E+03    0.18702E-03   -0.36736E-03 12528   0.671E-01    0.672E-02
DAV:   7    -0.502718541841E+03    0.46234E-03   -0.56534E-04  7256   0.218E-01    0.397E-02
DAV:   8    -0.502718147107E+03    0.39473E-03   -0.28493E-04  6632   0.189E-01    0.185E-02
DAV:   9    -0.502718069675E+03    0.77432E-04   -0.10404E-04  5112   0.203E-01    0.974E-03
DAV:  10    -0.502718002981E+03    0.66694E-04   -0.87022E-05  5008   0.168E-01    0.644E-03
DAV:  11    -0.502717997224E+03    0.57568E-05   -0.14694E-04  5264   0.153E-01    0.851E-03
DAV:  12    -0.502718052874E+03   -0.55650E-04   -0.78163E-05  4968   0.152E-01    0.405E-03
DAV:  13    -0.502718068319E+03   -0.15445E-04   -0.63872E-05  4944   0.123E-01    0.401E-03
DAV:  14    -0.502718070009E+03   -0.16902E-05   -0.55887E-05  4656   0.111E-01
   1 F= -.50271807E+03 E0= -.50271807E+03  d E =-.401744E-19
```

Transport needs the bands' slopes within a few kT of each edge, which a uniform mesh smooths over where a valley is narrow. So the levels were found on an 8×4×4 mesh, and its spacing was then halved, up to three times, wherever a band bends sharply near an edge. That gave 102 distinct k-points, 68 of them on the uniform mesh. 4 valence and 4 conduction bands come within 1.2 eV of the edges, and BoltzTraP2 fitted each by a Fourier series that reaches 94 Å in real space. The density, the levels and the fit took 6566 s on 16 CPUs (AMD EPYC).

These are the levels in eV that VASP returned at those k-points, beginning with the nearest to either edge. V1 is the highest valence level and C1 the lowest conduction level.

| k | V3 | V2 | V1 | C1 | C2 | C3 |
| --- | --- | --- | --- | --- | --- | --- |
| (0, 0, 0.5) | 1.8537 | 1.9343 | 2.7929 | 5.4160 | 5.8461 | 6.2356 |
| (0, 0, 0) | 1.8364 | 1.9308 | 2.8033 | 5.4162 | 5.9844 | 6.2338 |
| (0, 0, 0.25) | 1.8451 | 1.9325 | 2.7981 | 5.4161 | 5.9086 | 6.2350 |
| (0, 0, 0.375) | 1.8512 | 1.9337 | 2.7944 | 5.4161 | 5.8634 | 6.2355 |
| (0, 0, 0.125) | 1.8390 | 1.9313 | 2.8018 | 5.4162 | 5.9603 | 6.2343 |
| (0, 0.125, 0.5) | 1.7669 | 2.0415 | 2.7714 | 5.4361 | 5.8841 | 6.2005 |
| (0, 0.125, 0.375) | 1.7649 | 2.0407 | 2.7730 | 5.4362 | 5.8998 | 6.2018 |
| (0, 0.125, −0.375) | 1.7649 | 2.0407 | 2.7730 | 5.4363 | 5.8999 | 6.2017 |
| (0, 0.125, 0.25) | 1.7599 | 2.0387 | 2.7766 | 5.4364 | 5.9402 | 6.2057 |
| (0, 0.125, −0.25) | 1.7600 | 2.0387 | 2.7766 | 5.4364 | 5.9403 | 6.2056 |
| (0, 0.125, 0.125) | 1.7549 | 2.0367 | 2.7802 | 5.4366 | 5.9846 | 6.2123 |
| (0, 0.125, −0.125) | 1.7550 | 2.0367 | 2.7802 | 5.4366 | 5.9847 | 6.2122 |
| (0, 0.125, 0) | 1.7528 | 2.0359 | 2.7817 | 5.4367 | 6.0042 | 6.2164 |
| (0.062, 0, 0.375) | 1.8551 | 1.9375 | 2.7659 | 5.4403 | 5.7879 | 6.2283 |
| (0.062, 0, 0.25) | 1.8492 | 1.9364 | 2.7696 | 5.4404 | 5.8168 | 6.2379 |
| (0.062, 0, 0.5) | 1.8573 | 1.9377 | 2.7644 | 5.4404 | 5.7816 | 6.2170 |
| (0.062, 0, 0.125) | 1.8430 | 1.9352 | 2.7735 | 5.4405 | 5.8540 | 6.2416 |
| (0.062, 0, −0.375) | 1.8545 | 1.9370 | 2.7662 | 5.4405 | 5.8022 | 6.2072 |
| (0.062, 0, −0.25) | 1.8484 | 1.9357 | 2.7701 | 5.4406 | 5.8406 | 6.2039 |
| (0.062, 0, 0) | 1.8402 | 1.9345 | 2.7752 | 5.4407 | 5.8790 | 6.2323 |
| (0.062, 0, −0.125) | 1.8425 | 1.9347 | 2.7738 | 5.4407 | 5.8740 | 6.2138 |
| (0.062, 0.125, 0.375) | 1.7691 | 2.0430 | 2.7460 | 5.4562 | 5.8102 | 6.2266 |
| (0.062, 0.125, 0.25) | 1.7643 | 2.0412 | 2.7497 | 5.4563 | 5.8341 | 6.2411 |
| (0.062, −0.125, 0.375) | 1.7692 | 2.0429 | 2.7460 | 5.4563 | 5.8100 | 6.2268 |
| (0.062, 0.125, 0.5) | 1.7709 | 2.0435 | 2.7446 | 5.4564 | 5.8058 | 6.2130 |
| (0.062, −0.125, 0.25) | 1.7644 | 2.0411 | 2.7497 | 5.4564 | 5.8340 | 6.2413 |
| (0.062, −0.125, 0.5) | 1.7709 | 2.0434 | 2.7446 | 5.4565 | 5.8056 | 6.2132 |
| (0.062, 0.125, 0.125) | 1.7593 | 2.0392 | 2.7534 | 5.4566 | 5.8651 | 6.2501 |
| (0.062, −0.125, 0.125) | 1.7594 | 2.0391 | 2.7534 | 5.4567 | 5.8650 | 6.2502 |
| (0.062, 0.125, −0.375) | 1.7687 | 2.0424 | 2.7462 | 5.4568 | 5.8244 | 6.2042 |
| (0.062, −0.125, −0.375) | 1.7686 | 2.0423 | 2.7462 | 5.4568 | 5.8242 | 6.2044 |
| (0.062, 0.125, 0) | 1.7570 | 2.0382 | 2.7550 | 5.4570 | 5.8863 | 6.2433 |
| (0.062, −0.125, 0) | 1.7570 | 2.0381 | 2.7551 | 5.4570 | 5.8863 | 6.2434 |
| (0.062, 0.125, −0.25) | 1.7638 | 2.0404 | 2.7500 | 5.4571 | 5.8573 | 6.2055 |
| (0.062, −0.125, −0.25) | 1.7637 | 2.0403 | 2.7500 | 5.4571 | 5.8571 | 6.2057 |
| (0.062, 0.125, −0.125) | 1.7589 | 2.0387 | 2.7536 | 5.4572 | 5.8840 | 6.2217 |
| (0.062, −0.125, −0.125) | 1.7588 | 2.0386 | 2.7537 | 5.4572 | 5.8838 | 6.2218 |
| (0, 0.25, 0.5) | 1.6799 | 2.1897 | 2.7092 | 5.4964 | 5.9565 | 6.1455 |
| (0, 0.25, 0.25) | 1.6724 | 2.1884 | 2.7140 | 5.4968 | 5.9783 | 6.1804 |
| (0, 0.25, −0.25) | 1.6726 | 2.1885 | 2.7140 | 5.4968 | 5.9784 | 6.1803 |
| (0, 0.25, 0) | 1.6646 | 2.1872 | 2.7188 | 5.4972 | 5.9954 | 6.2337 |
| (0.125, 0, 0.25) | 1.8588 | 1.9399 | 2.6930 | 5.5089 | 5.6814 | 6.2935 |
| (0.125, 0, 0.5) | 1.8662 | 1.9406 | 2.6877 | 5.5090 | 5.6626 | 6.2668 |
| (0.125, 0, 0) | 1.8499 | 1.9380 | 2.6991 | 5.5093 | 5.7195 | 6.2949 |
| (0.125, 0, −0.25) | 1.8573 | 1.9386 | 2.6938 | 5.5094 | 5.7003 | 6.2610 |
| (0.125, 0.25, 0.25) | 1.6857 | 2.1815 | 2.6289 | 5.5325 | 5.7046 | 6.3646 |
| (0.125, −0.25, 0.25) | 1.6860 | 2.1814 | 2.6290 | 5.5329 | 5.7039 | 6.3649 |
| (0.125, 0.25, 0.5) | 1.6928 | 2.1816 | 2.6241 | 5.5342 | 5.6967 | 6.3321 |
| (0.125, −0.25, 0.5) | 1.6927 | 2.1815 | 2.6242 | 5.5347 | 5.6959 | 6.3324 |
| (0.125, 0.25, 0) | 1.6771 | 2.1800 | 2.6341 | 5.5353 | 5.7230 | 6.3766 |
| (0.125, −0.25, 0) | 1.6771 | 2.1799 | 2.6342 | 5.5356 | 5.7225 | 6.3768 |
| (0.125, 0.25, −0.25) | 1.6846 | 2.1801 | 2.6293 | 5.5370 | 5.7155 | 6.3377 |
| (0.125, −0.25, −0.25) | 1.6842 | 2.1799 | 2.6294 | 5.5373 | 5.7149 | 6.3378 |
| (0.25, 0, 0.5) | 1.8781 | 1.8953 | 2.4782 | 5.5500 | 5.7353 | 6.5332 |
| (0.25, 0, 0.25) | 1.8725 | 1.8943 | 2.4843 | 5.5569 | 5.7350 | 6.5531 |
| (0.25, 0, −0.25) | 1.8707 | 1.8932 | 2.4855 | 5.5658 | 5.7363 | 6.5283 |
| (0.25, 0.25, 0.5) | 1.7792 | 2.1240 | 2.4433 | 5.5693 | 5.6970 | 6.5564 |
| (0.25, −0.25, 0.5) | 1.7796 | 2.1239 | 2.4433 | 5.5700 | 5.6960 | 6.5567 |
| (0.25, 0.25, 0.25) | 1.7705 | 2.1247 | 2.4481 | 5.5709 | 5.6968 | 6.5707 |
| (0.25, −0.25, 0.25) | 1.7709 | 2.1245 | 2.4482 | 5.5717 | 5.6957 | 6.5711 |
| (0.25, 0, 0) | 1.8652 | 1.8922 | 2.4913 | 5.5726 | 5.7360 | 6.5511 |
| (0.25, 0.25, −0.25) | 1.7722 | 2.1231 | 2.4490 | 5.5803 | 5.6968 | 6.5528 |
| (0.25, −0.25, −0.25) | 1.7727 | 2.1229 | 2.4491 | 5.5811 | 5.6958 | 6.5530 |
| (0.25, 0.25, 0) | 1.7633 | 2.1235 | 2.4538 | 5.5819 | 5.6966 | 6.5690 |
| (0.25, −0.25, 0) | 1.7637 | 2.1234 | 2.4539 | 5.5827 | 5.6955 | 6.5692 |
| (0.25, 0.5, 0.25) | 1.6869 | 2.2843 | 2.3682 | 5.5919 | 5.6470 | 6.7865 |
| (0.25, 0.5, 0.5) | 1.6887 | 2.2800 | 2.3663 | 5.5958 | 5.6463 | 6.7907 |
| (0.25, 0.5, 0) | 1.6819 | 2.2881 | 2.3698 | 5.5968 | 5.6480 | 6.7770 |
| (0.125, 0.5, 0.25) | 1.6218 | 2.4127 | 2.4764 | 5.5973 | 5.6654 | 6.6586 |
| (0.25, 0.5, −0.25) | 1.6835 | 2.2838 | 2.3679 | 5.6006 | 5.6472 | 6.7811 |
| (0.125, 0.5, 0.5) | 1.6310 | 2.4086 | 2.4741 | 5.6016 | 5.6641 | 6.6543 |
| (0.125, 0.5, 0) | 1.6091 | 2.4164 | 2.4780 | 5.6032 | 5.6671 | 6.6671 |
| (0.125, 0.5, −0.25) | 1.6194 | 2.4124 | 2.4757 | 5.6075 | 5.6658 | 6.6627 |
| (0.375, 0, 0.5) | 1.8299 | 1.9990 | 2.3110 | 5.6749 | 5.9942 | 6.5060 |
| (0.375, 0, 0.25) | 1.8272 | 1.9925 | 2.3165 | 5.6776 | 5.9933 | 6.5064 |
| (0.375, 0, −0.25) | 1.8268 | 1.9971 | 2.3170 | 5.6814 | 5.9961 | 6.5033 |
| (0.375, 0, 0) | 1.8242 | 1.9905 | 2.3224 | 5.6843 | 5.9951 | 6.5039 |
| (0, 0.5, 0) | 1.5932 | 2.4628 | 2.5178 | 5.6851 | 5.7793 | 6.5424 |
| (0, 0.5, 0.25) | 1.6057 | 2.4591 | 2.5161 | 5.6854 | 5.7791 | 6.5045 |
| (0, 0.5, 0.5) | 1.6170 | 2.4555 | 2.5144 | 5.6857 | 5.7789 | 6.4745 |
| (0.375, 0.25, 0.5) | 1.9463 | 2.0204 | 2.2864 | 5.7033 | 5.9259 | 6.5104 |
| (0.375, −0.25, 0.5) | 1.9471 | 2.0199 | 2.2864 | 5.7035 | 5.9254 | 6.5108 |
| (0.375, 0.25, 0.25) | 1.9445 | 2.0200 | 2.2906 | 5.7042 | 5.9246 | 6.5103 |
| (0.375, −0.25, 0.25) | 1.9452 | 2.0196 | 2.2906 | 5.7044 | 5.9241 | 6.5107 |
| (0.375, 0.25, −0.25) | 1.9425 | 2.0227 | 2.2910 | 5.7082 | 5.9264 | 6.5049 |
| (0.375, −0.25, −0.25) | 1.9435 | 2.0220 | 2.2910 | 5.7084 | 5.9260 | 6.5053 |
| (0.375, 0.25, 0) | 1.9410 | 2.0219 | 2.2952 | 5.7092 | 5.9252 | 6.5047 |
| (0.375, −0.25, 0) | 1.9418 | 2.0214 | 2.2952 | 5.7094 | 5.9247 | 6.5051 |
| (0.375, 0.5, 0.25) | 1.8694 | 2.1375 | 2.2401 | 5.7677 | 5.8167 | 6.6352 |
| (0.375, 0.5, 0.5) | 1.8673 | 2.1337 | 2.2387 | 5.7705 | 5.8161 | 6.6352 |
| (0.375, 0.5, 0) | 1.8699 | 2.1412 | 2.2417 | 5.7707 | 5.8166 | 6.6294 |
| (0.375, 0.5, −0.25) | 1.8677 | 2.1375 | 2.2403 | 5.7736 | 5.8160 | 6.6295 |
| (0.5, 0, 0.5) | 1.6734 | 2.1675 | 2.1682 | 5.9393 | 5.9406 | 6.5543 |
| (0.5, 0, 0.25) | 1.6777 | 2.1689 | 2.1707 | 5.9410 | 5.9424 | 6.5493 |
| (0.5, 0, 0) | 1.6796 | 2.1714 | 2.1721 | 5.9428 | 5.9441 | 6.5492 |
| (0.5, 0.25, 0.5) | 1.8406 | 2.1394 | 2.1403 | 5.9520 | 5.9532 | 6.4925 |
| (0.5, 0.25, −0.25) | 1.8442 | 2.1410 | 2.1431 | 5.9523 | 5.9551 | 6.4870 |
| (0.5, 0.25, 0.25) | 1.8441 | 2.1412 | 2.1429 | 5.9528 | 5.9545 | 6.4872 |
| (0.5, 0.25, 0) | 1.8459 | 2.1438 | 2.1446 | 5.9542 | 5.9553 | 6.4879 |
| (0.5, 0.5, 0.25) | 1.9655 | 2.0897 | 2.0911 | 5.9700 | 5.9728 | 6.4212 |
| (0.5, 0.5, 0.5) | 1.9629 | 2.0872 | 2.0886 | 5.9707 | 5.9715 | 6.4253 |
| (0.5, 0.5, 0) | 1.9680 | 2.0921 | 2.0935 | 5.9713 | 5.9721 | 6.4217 |

BoltzTraP2 returned 2.8033 eV for the valence band's top and 5.4160 eV for the conduction band's bottom. Their difference is a gap of 2.613 eV, against 2.585 eV in the run that relaxed the cell, which had rVV10 and other settings. A semilocal gap is too narrow, and a hybrid functional widens it by mixing in exact exchange. In separate runs in our DFT code, the dielectric-dependent hybrid of r²SCAN made this state's gap 1.771 eV wider than r²SCAN did, so for transport the two sides were moved that much further apart. That matters only for carriers that heat excites across it, and leaves the masses as they are.

A series can swing between its points, so 24 further k-points beside the edges were calculated and kept out of the fit:

| k | V1 calculated | V1 fitted | C1 calculated | C1 fitted |
| --- | --- | --- | --- | --- |
| (0.009, −0.007, 0.011) | 2.8027 | 2.8026 | 5.4168 | 5.4167 |
| (0.006, 0.039, −0.028) | 2.8008 | 2.8004 | 5.4185 | 5.4187 |
| (−0.024, 0.024, 0.071) | 2.7979 | 2.7977 | 5.4206 | 5.4204 |
| (−0.044, 0.102, −0.057) | 2.7748 | 2.7740 | 5.4407 | 5.4406 |
| (0.009, −0.007, 0.261) | 2.7971 | 2.7970 | 5.4167 | 5.4166 |
| (0.006, 0.039, 0.222) | 2.7966 | 2.7962 | 5.4184 | 5.4185 |
| (−0.024, 0.024, 0.321) | 2.7909 | 2.7907 | 5.4205 | 5.4202 |
| (−0.044, 0.102, 0.193) | 2.7719 | 2.7711 | 5.4408 | 5.4407 |
| (0.009, −0.007, −0.489) | 2.7923 | 2.7922 | 5.4166 | 5.4165 |
| (0.006, 0.039, 0.472) | 2.7905 | 2.7902 | 5.4183 | 5.4184 |
| (−0.024, 0.024, −0.429) | 2.7883 | 2.7881 | 5.4204 | 5.4200 |
| (−0.044, 0.102, 0.443) | 2.7651 | 2.7643 | 5.4404 | 5.4402 |
| (0.009, 0.243, 0.011) | 2.7230 | 2.7238 | 5.4929 | 5.4922 |
| (0.006, 0.289, −0.028) | 2.6911 | 2.6833 | 5.5241 | 5.5304 |
| (−0.024, 0.274, 0.071) | 2.6987 | 2.6934 | 5.5143 | 5.5189 |
| (−0.044, 0.352, −0.057) | 2.6316 | 2.6086 | 5.5704 | 5.5873 |
| (0.009, 0.243, 0.261) | 2.7179 | 2.7186 | 5.4922 | 5.4916 |
| (0.006, 0.289, 0.222) | 2.6874 | 2.6798 | 5.5236 | 5.5300 |
| (−0.024, 0.274, 0.321) | 2.6924 | 2.6874 | 5.5139 | 5.5188 |
| (−0.044, 0.352, 0.193) | 2.6291 | 2.6066 | 5.5718 | 5.5891 |
| (0.009, 0.243, −0.489) | 2.7134 | 2.7141 | 5.4920 | 5.4914 |
| (0.006, 0.289, 0.472) | 2.6821 | 2.6747 | 5.5232 | 5.5298 |
| (−0.024, 0.274, −0.429) | 2.6902 | 2.6853 | 5.5131 | 5.5180 |
| (−0.044, 0.352, 0.443) | 2.6239 | 2.6023 | 5.5706 | 5.5882 |

Over all the bands, weighted by how near each level is to its edge, the root mean square miss is 4.5 meV. The series doesn't overshoot the calculated edges.

### Valleys and band edges

A valley is a minimum of a band's distance from the gap. Minima with a barrier of under 15 meV between them count as one valley, which is placed at a point of symmetry if it holds one, and its depth is that of its lowest point. These lie within 0.3 eV of their edge. Copies are those that symmetry makes, less any that are joined in that way, and more copies or bands hold more carriers at the same energy.

| Carriers | k | Depth (eV) | Copies | Bands |
| --- | --- | --- | --- | --- |
| holes | (0, 0, 0) | 0.000 | 1 | 1 |
| electrons | (0, 0, 0.5) | 0.000 | 1 | 1 |
| electrons | (0.194, 0.5, −0.472) | 0.203 | 2 | 1 |

The highest valence band is 0.71 eV wide among the calculated points, and the lowest conduction band 0.56 eV.

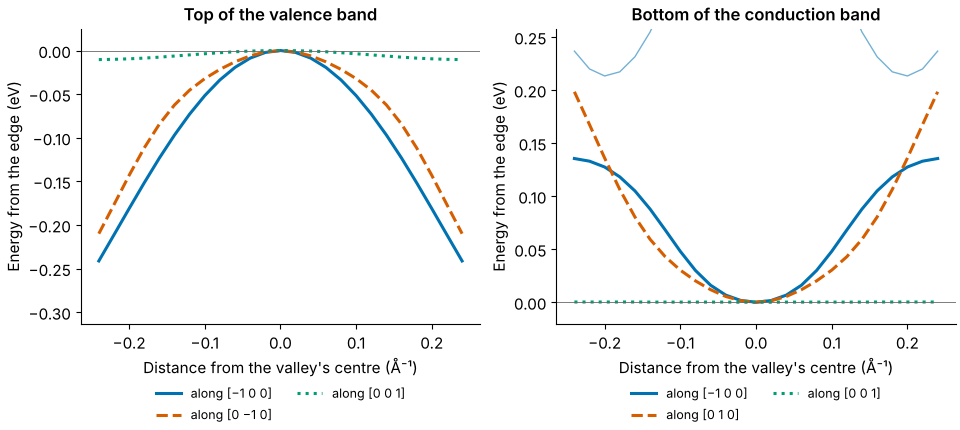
The interpolated bands of Mg5Sn4O2F14 (F2) near each edge, in r²SCAN, along the three principal axes of that side's conductivity. Thick lines are the band at the edge, and thin ones any of the next three that come into view. The two panels have their own scales.

The band at the holes' edge, in eV from that edge, through k = (0, 0, 0):

| Distance (Å⁻¹) | Along [−1 0 0] | Along [0 −1 0] | Along [0 0 1] |
| --- | --- | --- | --- |
| −0.24 | −0.2413 | −0.2100 | −0.0104 |
| −0.22 | −0.2114 | −0.1768 | −0.0101 |
| −0.20 | −0.1813 | −0.1432 | −0.0095 |
| −0.18 | −0.1517 | −0.1117 | −0.0087 |
| −0.16 | −0.1233 | −0.0844 | −0.0076 |
| −0.14 | −0.0969 | −0.0624 | −0.0063 |
| −0.12 | −0.0729 | −0.0454 | −0.0050 |
| −0.10 | −0.0517 | −0.0322 | −0.0037 |
| −0.08 | −0.0337 | −0.0216 | −0.0025 |
| −0.06 | −0.0193 | −0.0129 | −0.0014 |
| −0.04 | −0.0087 | −0.0061 | −0.0006 |
| −0.02 | −0.0022 | −0.0016 | −0.0002 |
| 0.00 | 0.0000 | 0.0000 | 0.0000 |
| 0.02 | −0.0022 | −0.0016 | −0.0002 |
| 0.04 | −0.0087 | −0.0061 | −0.0006 |
| 0.06 | −0.0193 | −0.0129 | −0.0014 |
| 0.08 | −0.0337 | −0.0216 | −0.0025 |
| 0.10 | −0.0517 | −0.0322 | −0.0037 |
| 0.12 | −0.0729 | −0.0454 | −0.0050 |
| 0.14 | −0.0969 | −0.0624 | −0.0063 |
| 0.16 | −0.1233 | −0.0844 | −0.0076 |
| 0.18 | −0.1517 | −0.1117 | −0.0087 |
| 0.20 | −0.1813 | −0.1432 | −0.0095 |
| 0.22 | −0.2114 | −0.1768 | −0.0101 |
| 0.24 | −0.2413 | −0.2100 | −0.0104 |

Its rise is its mean move away from the gap at ±0.04 Å⁻¹, and a parabola has m/mₑ = 3.81 eV Å² × k² over that rise. These masses are the fitted series' at this one point, and the next section's average over all the warm carriers. A rise that is smaller than the fit's miss of 4.5 meV gives only a rough one.

| Along | Rise (meV) | Mass (mₑ) |
| --- | --- | --- |
| [−1 0 0] | 8.70 | 0.70 |
| [0 −1 0] | 6.10 | 1.0 |
| [0 0 1] | 0.60 | 10 |

The band at the electrons' edge, in eV from that edge, through k = (0, 0, 0.5):

| Distance (Å⁻¹) | Along [−1 0 0] | Along [0 1 0] | Along [0 0 1] |
| --- | --- | --- | --- |
| −0.24 | 0.1354 | 0.1983 | 0.0002 |
| −0.22 | 0.1329 | 0.1673 | 0.0002 |
| −0.20 | 0.1274 | 0.1358 | 0.0002 |
| −0.18 | 0.1181 | 0.1062 | 0.0002 |
| −0.16 | 0.1049 | 0.0803 | 0.0002 |
| −0.14 | 0.0878 | 0.0593 | 0.0001 |
| −0.12 | 0.0681 | 0.0429 | 0.0001 |
| −0.10 | 0.0479 | 0.0302 | 0.0001 |
| −0.08 | 0.0299 | 0.0201 | 0.0001 |
| −0.06 | 0.0160 | 0.0118 | 0.0001 |
| −0.04 | 0.0067 | 0.0054 | 0.0001 |
| −0.02 | 0.0016 | 0.0014 | 0.0000 |
| 0.00 | 0.0000 | 0.0000 | 0.0000 |
| 0.02 | 0.0016 | 0.0014 | 0.0000 |
| 0.04 | 0.0067 | 0.0054 | 0.0001 |
| 0.06 | 0.0160 | 0.0118 | 0.0001 |
| 0.08 | 0.0299 | 0.0201 | 0.0001 |
| 0.10 | 0.0479 | 0.0302 | 0.0001 |
| 0.12 | 0.0681 | 0.0429 | 0.0001 |
| 0.14 | 0.0878 | 0.0593 | 0.0001 |
| 0.16 | 0.1049 | 0.0803 | 0.0002 |
| 0.18 | 0.1181 | 0.1062 | 0.0002 |
| 0.20 | 0.1274 | 0.1358 | 0.0002 |
| 0.22 | 0.1329 | 0.1673 | 0.0002 |
| 0.24 | 0.1354 | 0.1983 | 0.0002 |

Its rises and masses are found in the same way.

| Along | Rise (meV) | Mass (mₑ) |
| --- | --- | --- |
| [−1 0 0] | 6.70 | 0.91 |
| [0 1 0] | 5.40 | 1.1 |
| [0 0 1] | 0.10 | flat |

### Effective masses

The mass that counts for conduction averages over every valley and band that the carriers occupy. With one time τ between collisions, σ = ne²τ/m, so the calculated σ/τ and n give the tensor 1/m without any knowledge of τ.

For holes at 300 K, BoltzTraP2 returned these densities and conductivities, with σ/τ in 10¹⁶ S/(m s):

| Fermi level into the band (eV) | Holes per cm³ | xx | xy | xz | yy | yz | zz |
| --- | --- | --- | --- | --- | --- | --- | --- |
| −0.220 | 1.30×10¹⁶ | 0.0466 | 0.0000 | 0.0000 | 0.0309 | 0.0000 | 0.0004 |
| −0.200 | 2.82×10¹⁶ | 0.1009 | 0.0000 | 0.0001 | 0.0669 | 0.0000 | 0.0009 |
| −0.180 | 6.11×10¹⁶ | 0.2188 | 0.0001 | 0.0002 | 0.1449 | 0.0000 | 0.0019 |
| −0.160 | 1.32×10¹⁷ | 0.4739 | 0.0001 | 0.0003 | 0.3140 | 0.0000 | 0.0042 |
| −0.140 | 2.87×10¹⁷ | 1.0263 | 0.0003 | 0.0007 | 0.6799 | 0.0000 | 0.0090 |
| −0.120 | 6.20×10¹⁷ | 2.2197 | 0.0005 | 0.0016 | 1.4707 | −0.0001 | 0.0195 |
| −0.100 | 1.34×10¹⁸ | 4.7884 | 0.0012 | 0.0034 | 3.1734 | −0.0002 | 0.0418 |
| −0.080 | 2.87×10¹⁸ | 10.2732 | 0.0025 | 0.0072 | 6.8123 | −0.0004 | 0.0889 |
| −0.060 | 6.10×10¹⁸ | 21.7903 | 0.0053 | 0.0150 | 14.4669 | −0.0008 | 0.1853 |
| −0.040 | 1.27×10¹⁹ | 45.1741 | 0.0109 | 0.0301 | 30.0698 | −0.0017 | 0.3705 |
| −0.020 | 2.53×10¹⁹ | 89.7692 | 0.0213 | 0.0561 | 60.0810 | −0.0034 | 0.6883 |
| 0.000 | 4.74×10¹⁹ | 166.5230 | 0.0384 | 0.0937 | 112.6780 | −0.0061 | 1.1415 |
| +0.020 | 8.14×10¹⁹ | 281.4400 | 0.0630 | 0.1369 | 194.2820 | −0.0101 | 1.6461 |

Between those rows, the 1.0×10¹⁷ holes per cm³ of a net doping of 10¹⁷ have this σ/τ, in the same unit:

```
    0.3582     0.0001     0.0003
    0.0001     0.2373     0.0000
    0.0003     0.0000     0.0031
```

Dividing by ne²/mₑ = 0.2818, also in that unit, gives 1/m in 1/mₑ:

```
    1.271     0.000     0.001
    0.000     0.842     0.000
    0.001     0.000     0.011
```

Its principal masses are 0.79 along [1 0 0], 1.2 along [0 1 0] and over 30 along [0 0 1]. The conductivity mass of grains side by side is their harmonic mean, 1.41 mₑ. The Fermi level lies 0.167 eV from the edge, inside the gap, where one parabolic band of free electrons would hold 3.89×10¹⁶ per cm³. The density-of-states mass is therefore (1.00×10¹⁷/3.89×10¹⁶)^(2/3) = 1.88 mₑ.

With four different tenths of the k-points left out of the fit, though never the two at the edges, the conductivity mass is 1.395, 1.392, 1.395 and 1.406. Its largest change, 0.020 mₑ, is taken as the error from the sampling.

For electrons at 300 K, BoltzTraP2 returned these densities and conductivities, with σ/τ in 10¹⁶ S/(m s):

| Fermi level into the band (eV) | Electrons per cm³ | xx | xy | xz | yy | yz | zz |
| --- | --- | --- | --- | --- | --- | --- | --- |
| −0.230 | 1.28×10¹⁶ | 0.0352 | 0.0000 | 0.0000 | 0.0263 | 0.0000 | 0.0000 |
| −0.210 | 2.77×10¹⁶ | 0.0763 | −0.0001 | 0.0000 | 0.0571 | 0.0000 | 0.0001 |
| −0.190 | 6.01×10¹⁶ | 0.1654 | −0.0002 | 0.0000 | 0.1237 | 0.0000 | 0.0001 |
| −0.170 | 1.30×10¹⁷ | 0.3583 | −0.0004 | 0.0000 | 0.2680 | 0.0000 | 0.0003 |
| −0.150 | 2.82×10¹⁷ | 0.7761 | −0.0008 | 0.0001 | 0.5804 | 0.0000 | 0.0006 |
| −0.130 | 6.10×10¹⁷ | 1.6790 | −0.0017 | 0.0001 | 1.2560 | −0.0001 | 0.0014 |
| −0.110 | 1.32×10¹⁸ | 3.6246 | −0.0037 | 0.0003 | 2.7123 | −0.0001 | 0.0030 |
| −0.090 | 2.84×10¹⁸ | 7.7876 | −0.0079 | 0.0007 | 5.8321 | −0.0003 | 0.0065 |
| −0.070 | 6.05×10¹⁸ | 16.5664 | −0.0170 | 0.0014 | 12.4277 | −0.0005 | 0.0140 |
| −0.050 | 1.27×10¹⁹ | 34.5335 | −0.0361 | 0.0028 | 26.0020 | −0.0011 | 0.0302 |
| −0.030 | 2.57×10¹⁹ | 69.2395 | −0.0748 | 0.0052 | 52.5481 | −0.0022 | 0.0650 |
| −0.010 | 4.95×10¹⁹ | 129.8340 | −0.1495 | 0.0082 | 100.1720 | −0.0042 | 0.1389 |
| +0.010 | 8.79×10¹⁹ | 220.7490 | −0.2821 | 0.0091 | 175.8650 | −0.0073 | 0.2943 |

Between those rows, the 1.0×10¹⁷ electrons per cm³ of a net doping of 10¹⁷ have this σ/τ, in the same unit:

```
    0.2752    -0.0003     0.0000
   -0.0003     0.2058     0.0000
    0.0000     0.0000     0.0002
```

Dividing by ne²/mₑ = 0.2818, also in that unit, gives 1/m in 1/mₑ:

```
    0.976    -0.001     0.000
   -0.001     0.730     0.000
    0.000     0.000     0.001
```

Its principal masses are 1.0 along [1 0 0], 1.4 along [0 1 0] and over 30 along [0 0 1]. The conductivity mass of grains side by side is their harmonic mean, 1.76 mₑ. The Fermi level lies 0.177 eV from the edge, inside the gap, where one parabolic band of free electrons would hold 2.68×10¹⁶ per cm³. The density-of-states mass is therefore (1.00×10¹⁷/2.68×10¹⁶)^(2/3) = 2.40 mₑ.

With four different tenths of the k-points left out of the fit, though never the two at the edges, the conductivity mass is 1.737, 1.756, 1.732 and 1.739. Its largest change, 0.025 mₑ, is taken as the error from the sampling. BoltzTraP2's four fits and sums, for both carriers, took 6 s on 4 CPUs (Intel Xeon).

Hotter carriers reach further from the edge, where a band is no longer a parabola and other valleys begin:

| Carriers | T (K) | Lightest | Middle | Heaviest | Conductivity mass | Density-of-states mass |
| --- | --- | --- | --- | --- | --- | --- |
| holes | 300 | 0.787 | 1.19 | over 30 | 1.41 | 1.88 |
| holes | 600 | 0.885 | 1.20 | over 30 | 1.52 | 1.63 |
| holes | 900 | 1.01 | 1.32 | over 30 | 1.71 | 1.51 |
| electrons | 300 | 1.02 | 1.37 | over 30 | 1.76 | 2.40 |
| electrons | 600 | 1.40 | 1.93 | over 30 | 2.43 | 2.32 |
| electrons | 900 | 1.44 | 2.81 | over 30 | 2.84 | 2.38 |

### The undoped crystal

A band holds carriers as N = 2(m kT/2πħ²)^(3/2) levels at its edge would, with m the density-of-states mass above. Heat then excites nᵢ = √(N_c N_v) exp(−E_g/2kT) of each kind. The gap is 2.613 + 1.771 = 4.384 eV, with the correction from the dielectric-dependent hybrid of r²SCAN, and is kept at its value for atoms at rest. Hybrids differ in how much exact exchange they mix in, and so in the gap. In the calculation of this polymorph's optics, HSE06 widens it by 3.090 − 2.585 = 0.505 eV. That would multiply nᵢ at 300 K by exp((1.771 − 0.505) eV/2kT), which is about 4.3×10¹⁰, and shows how uncertain nᵢ is.

| T (K) | N_c (per cm³) | N_v (per cm³) | E_g/2kT | nᵢ (per cm³) | Fermi level above the valence top (eV) |
| --- | --- | --- | --- | --- | --- |
| 300 | 9.35×10¹⁹ | 6.45×10¹⁹ | 84.78 | 1.17×10⁻¹⁷ | 2.187 |
| 600 | 2.51×10²⁰ | 1.48×10²⁰ | 42.39 | 74.9 | 2.178 |
| 900 | 4.78×10²⁰ | 2.42×10²⁰ | 28.26 | 1.81×10⁸ | 2.165 |

### The Hall effect

With one kind of carrier alone, a Hall measurement gives n/r in place of the carriers' density n. With one time between collisions, the factor r is 1 for a single parabolic band, and departs from it where bands are warped or where light and heavy carriers conduct together. The sums were taken on a mesh of 99×49×45. For each carrier, S is the sum of v²(−∂f/∂E) along an axis, in 1/mₑ, and A is that of the slopes times the band's curvature in the plane of two axes, in 1/mₑ². For a field along axis 3, r₃ = A₁₂/(S₁S₂), and likewise for the others. None is given where the carriers would have to move along an axis with a mass over 3, since they would hop. A time that changes with energy would raise r. The fit and these sums took 4 s on 16 CPUs (AMD EPYC).

For holes, axes 1, 2 and 3 lie along [−1 0 0], [0 −1 0] and [0 0 1].

| T (K) | Per cm³ | S₁ | S₂ | S₃ | A₂₃ | A₁₃ | A₁₂ | r₃ |
| --- | --- | --- | --- | --- | --- | --- | --- | --- |
| 300 | 10¹⁷ | 1.271 | 0.8423 | 0.01118 | 0.009621 | 0.01384 | 1.068 | 1.00 |
| 300 | 10¹⁹ | 1.266 | 0.8420 | 0.01054 | 0.009078 | 0.01292 | 1.063 | 1.00 |
| 300 | 10²⁰ | 1.217 | 0.8507 | 0.006566 | 0.005942 | 0.007284 | 1.029 | 0.99 |
| 600 | 10¹⁷ | 1.130 | 0.8355 | 0.005577 | 0.005112 | 0.006005 | 0.9535 | 1.01 |
| 600 | 10¹⁹ | 1.126 | 0.8353 | 0.005417 | 0.004983 | 0.005782 | 0.9501 | 1.01 |
| 600 | 10²⁰ | 1.087 | 0.8320 | 0.004219 | 0.004022 | 0.004123 | 0.9181 | 1.02 |
| 900 | 10¹⁷ | 0.9887 | 0.7585 | 0.003621 | 0.003392 | 0.003371 | 0.7983 | 1.06 |
| 900 | 10¹⁹ | 0.9850 | 0.7569 | 0.003553 | 0.003334 | 0.003278 | 0.7944 | 1.07 |
| 900 | 10²⁰ | 0.9499 | 0.7398 | 0.003011 | 0.002865 | 0.002544 | 0.7569 | 1.08 |

For electrons, axes 1, 2 and 3 lie along [−1 0 0], [0 1 0] and [0 0 1].

| T (K) | Per cm³ | S₁ | S₂ | S₃ | A₂₃ | A₁₃ | A₁₂ | r₃ |
| --- | --- | --- | --- | --- | --- | --- | --- | --- |
| 300 | 10¹⁷ | 0.9767 | 0.7302 | 7.994×10⁻⁴ | 9.353×10⁻⁵ | 1.548×10⁻⁴ | 0.6966 | 0.98 |
| 300 | 10¹⁹ | 0.9684 | 0.7278 | 8.350×10⁻⁴ | 9.811×10⁻⁵ | 1.610×10⁻⁴ | 0.6877 | 0.98 |
| 300 | 10²⁰ | 0.8775 | 0.7069 | 0.001255 | 1.580×10⁻⁴ | 2.495×10⁻⁴ | 0.5976 | 0.96 |
| 600 | 10¹⁷ | 0.7126 | 0.5180 | 0.003129 | 3.813×10⁻⁴ | 0.002147 | 0.3173 | 0.86 |
| 600 | 10¹⁹ | 0.7088 | 0.5149 | 0.003163 | 3.855×10⁻⁴ | 0.002177 | 0.3118 | 0.85 |
| 600 | 10²⁰ | 0.6767 | 0.4866 | 0.003464 | 4.223×10⁻⁴ | 0.002448 | 0.2636 | 0.80 |
| 900 | 10¹⁷ | 0.6943 | 0.3562 | 0.004021 | 6.580×10⁻⁴ | 0.001900 | 0.1317 | 0.53 |
| 900 | 10¹⁹ | 0.6936 | 0.3542 | 0.004034 | 6.608×10⁻⁴ | 0.001905 | 0.1292 | 0.53 |
| 900 | 10²⁰ | 0.6884 | 0.3373 | 0.004144 | 6.858×10⁻⁴ | 0.001944 | 0.1082 | 0.47 |

### Limits

A mass's error bar is its largest change when a tenth of the k-points is left out of the fit. That covers the sampling alone, and not the functional or the model. Along [0 0 1] the holes' mass is over 3, so their motion that way would be by hopping, and band transport's values along it aren't to be believed. Along [0 0 1] the electrons' mass is over 3, so their motion that way would be by hopping, and band transport's values along it aren't to be believed. Spin–orbit coupling is left out of F2-1, though heavy elements make up much of a band edge in the run that relaxed the cell, so that side's mass is uncertain. No Boltzmann mobility is given. It would need the static permittivity and the elastic constants of this cell from DFT. Whether the crystal can be doped is a question for its defects.

## Thermoelectric transport in Mg5Sn4O2F14 (F2)

The bands are VASP's, in r²SCAN, with a Hubbard U where the polymorph has one.

The values are those of state F2-1, which stands for the polymorph. The bands, and any rates of scattering, are those of the calculation of the carriers.

### From the bands alone

The Seebeck coefficient S is the mean entropy that a carrier takes with it, over its charge. It depends on how the time between collisions changes with energy, and not on its size, so with few carriers, all of one kind, the bands nearly settle it. Rigid bands are filled to each doping. Two simple models show how much it hangs on the scattering: one time for all carriers, and a rate in proportion to the density of states, as sound waves give. σ/τ is the conductivity for each second of that one time. A mean S is tr(σS)/tr σ, in which each direction counts by its conductivity, so off-diagonal terms can put it outside the three entries shown. The second model's rate can turn the sign of S, which is that model's doing and no prediction. Where heat excites about as many carriers as the doping gives, electrons and holes cancel in S, which then hangs on the gap and on the ratio of their times.

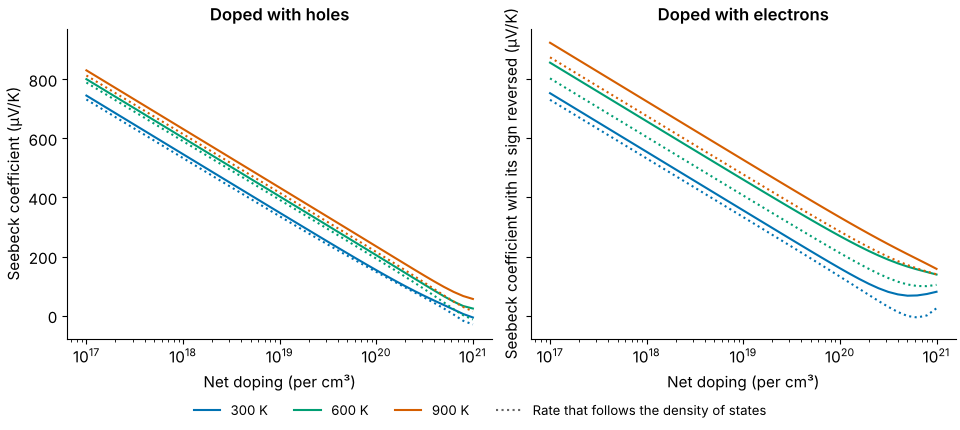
The Seebeck coefficient of Mg5Sn4O2F14 (F2) from its bands alone, for grains side by side. Solid lines give every carrier the same time between collisions, and dotted ones a rate of scattering in proportion to the density of states.

With holes, BoltzTraP2's sums give the following, with S in μV/K:

| T (K) | Net doping per cm³ | Fermi level into the band (eV) | S xx | S yy | S zz | Mean S | Mean S in the second model | σ/τ (S/(m s)) |
| --- | --- | --- | --- | --- | --- | --- | --- | --- |
| 300 | 10¹⁷ | −0.167 | +740 | +753 | +665 | +745 | +731 | 2.00×10¹⁵ |
| 300 | 3×10¹⁷ | −0.139 | +645 | +658 | +571 | +650 | +637 | 5.99×10¹⁵ |
| 300 | 10¹⁸ | −0.108 | +542 | +554 | +467 | +546 | +533 | 2.00×10¹⁶ |
| 300 | 3×10¹⁸ | −0.079 | +447 | +460 | +372 | +452 | +439 | 5.98×10¹⁶ |
| 300 | 10¹⁹ | −0.047 | +343 | +357 | +269 | +348 | +336 | 1.99×10¹⁷ |
| 300 | 3×10¹⁹ | −0.015 | +249 | +263 | +176 | +254 | +244 | 5.94×10¹⁷ |
| 300 | 10²⁰ | +0.029 | +147 | +164 | +77 | +154 | +148 | 1.95×10¹⁸ |
| 300 | 3×10²⁰ | +0.099 | +64 | +77 | +12 | +70 | +64 | 5.64×10¹⁸ |
| 300 | 10²¹ | +0.277 | +9 | −30 | +18 | −6 | −30 | 1.06×10¹⁹ |
| 600 | 10¹⁷ | −0.377 | +796 | +807 | +728 | +800 | +789 | 1.85×10¹⁵ |
| 600 | 3×10¹⁷ | −0.321 | +701 | +712 | +634 | +706 | +694 | 5.55×10¹⁵ |
| 600 | 10¹⁸ | −0.258 | +597 | +608 | +530 | +602 | +590 | 1.85×10¹⁶ |
| 600 | 3×10¹⁸ | −0.201 | +503 | +514 | +435 | +507 | +496 | 5.55×10¹⁶ |
| 600 | 10¹⁹ | −0.138 | +399 | +410 | +332 | +403 | +392 | 1.85×10¹⁷ |
| 600 | 3×10¹⁹ | −0.078 | +304 | +315 | +237 | +309 | +297 | 5.52×10¹⁷ |
| 600 | 10²⁰ | −0.004 | +201 | +210 | +136 | +204 | +193 | 1.81×10¹⁸ |
| 600 | 3×10²⁰ | +0.087 | +108 | +110 | +54 | +109 | +94 | 5.07×10¹⁸ |
| 600 | 10²¹ | +0.267 | +29 | +17 | +23 | +24 | −13 | 1.03×10¹⁹ |
| 900 | 10¹⁷ | −0.604 | +828 | +833 | +769 | +830 | +813 | 1.64×10¹⁵ |
| 900 | 3×10¹⁷ | −0.519 | +733 | +739 | +674 | +735 | +718 | 4.93×10¹⁵ |
| 900 | 10¹⁸ | −0.425 | +629 | +635 | +571 | +632 | +614 | 1.64×10¹⁶ |
| 900 | 3×10¹⁸ | −0.340 | +535 | +540 | +476 | +537 | +520 | 4.93×10¹⁶ |
| 900 | 10¹⁹ | −0.246 | +431 | +436 | +372 | +433 | +416 | 1.64×10¹⁷ |
| 900 | 3×10¹⁹ | −0.158 | +336 | +341 | +278 | +338 | +321 | 4.89×10¹⁷ |
| 900 | 10²⁰ | −0.054 | +233 | +236 | +176 | +234 | +215 | 1.59×10¹⁸ |
| 900 | 3×10²⁰ | +0.060 | +139 | +140 | +90 | +139 | +116 | 4.39×10¹⁸ |
| 900 | 10²¹ | +0.252 | +52 | +61 | +29 | +56 | +14 | 9.95×10¹⁸ |

With four different tenths of the k-points left out of the fit, the mean S at 300 K and 10¹⁹ holes per cm³ is +346.6, +347.3, +346.9 and +347.9.

With electrons, BoltzTraP2's sums give the following, with S in μV/K:

| T (K) | Net doping per cm³ | Fermi level into the band (eV) | S xx | S yy | S zz | Mean S | Mean S in the second model | σ/τ (S/(m s)) |
| --- | --- | --- | --- | --- | --- | --- | --- | --- |
| 300 | 10¹⁷ | −0.177 | −744 | −764 | −1054 | −753 | −730 | 1.60×10¹⁵ |
| 300 | 3×10¹⁷ | −0.148 | −649 | −669 | −960 | −658 | −636 | 4.81×10¹⁵ |
| 300 | 10¹⁸ | −0.117 | −546 | −566 | −856 | −554 | −532 | 1.60×10¹⁶ |
| 300 | 3×10¹⁸ | −0.089 | −451 | −471 | −760 | −460 | −437 | 4.80×10¹⁶ |
| 300 | 10¹⁹ | −0.056 | −347 | −368 | −655 | −356 | −333 | 1.59×10¹⁷ |
| 300 | 3×10¹⁹ | −0.025 | −252 | −274 | −555 | −262 | −238 | 4.72×10¹⁷ |
| 300 | 10²⁰ | +0.015 | −149 | −174 | −430 | −160 | −132 | 1.49×10¹⁸ |
| 300 | 3×10²⁰ | +0.068 | −74 | −91 | −275 | −83 | −34 | 3.61×10¹⁸ |
| 300 | 10²¹ | +0.146 | −139 | −11 | −71 | −81 | −25 | 7.16×10¹⁸ |
| 600 | 10¹⁷ | −0.405 | −876 | −828 | −979 | −856 | −803 | 1.16×10¹⁵ |
| 600 | 3×10¹⁷ | −0.348 | −782 | −733 | −885 | −762 | −708 | 3.48×10¹⁵ |
| 600 | 10¹⁸ | −0.286 | −678 | −629 | −781 | −658 | −605 | 1.16×10¹⁶ |
| 600 | 3×10¹⁸ | −0.229 | −584 | −535 | −686 | −563 | −510 | 3.47×10¹⁶ |
| 600 | 10¹⁹ | −0.166 | −481 | −431 | −581 | −460 | −406 | 1.15×10¹⁷ |
| 600 | 3×10¹⁹ | −0.108 | −389 | −337 | −485 | −367 | −313 | 3.42×10¹⁷ |
| 600 | 10²⁰ | −0.040 | −294 | −234 | −375 | −269 | −212 | 1.10×10¹⁸ |
| 600 | 3×10²⁰ | +0.030 | −227 | −141 | −265 | −192 | −130 | 2.98×10¹⁸ |
| 600 | 10²¹ | +0.130 | −179 | −43 | −137 | −139 | −104 | 8.45×10¹⁸ |
| 900 | 10¹⁷ | −0.657 | −954 | −864 | −982 | −924 | −874 | 9.91×10¹⁴ |
| 900 | 3×10¹⁷ | −0.572 | −859 | −769 | −887 | −829 | −780 | 2.97×10¹⁵ |
| 900 | 10¹⁸ | −0.478 | −756 | −665 | −783 | −725 | −676 | 9.90×10¹⁵ |
| 900 | 3×10¹⁸ | −0.393 | −661 | −571 | −689 | −631 | −581 | 2.97×10¹⁶ |
| 900 | 10¹⁹ | −0.299 | −558 | −467 | −585 | −527 | −478 | 9.88×10¹⁶ |
| 900 | 3×10¹⁹ | −0.213 | −464 | −372 | −489 | −433 | −384 | 2.95×10¹⁷ |
| 900 | 10²⁰ | −0.116 | −364 | −269 | −383 | −333 | −285 | 9.67×10¹⁷ |
| 900 | 3×10²⁰ | −0.020 | −277 | −175 | −283 | −246 | −202 | 2.79×10¹⁸ |
| 900 | 10²¹ | +0.107 | −182 | −74 | −171 | −158 | −140 | 8.75×10¹⁸ |

With four different tenths of the k-points left out of the fit, the mean S at 300 K and 10¹⁹ electrons per cm³ is −354.2, −355.0, −354.6 and −354.9.

### Limits

The error bar on a Seebeck coefficient from the bands alone is its largest change when a tenth of the k-points is left out of the fit. That covers the sampling alone, and not the functional or the model. Along [0 0 1] the holes' mass is over 3, so their motion that way would be by hopping, and band transport's values along it aren't to be believed. Along [0 0 1] the electrons' mass is over 3, so their motion that way would be by hopping, and band transport's values along it aren't to be believed. Spin–orbit coupling is left out of F2-1, though heavy elements make up much of a band edge in the run that relaxed the cell, so that side's mass is uncertain. No power factor is given. It would need the static permittivity and the elastic constants of this cell from DFT. The bands are taken as rigid, and as they are at 0 K. Whether the crystal can be doped so far, or survives these temperatures, isn't decided here.
